# Simulated properties of Ga2Ir3Pb3O12, polymorph F3

The nominal charges in Ga2Ir3Pb3O12 are Ga +3, Ir +4, Pb +2 and O -2. A structure search gave the polymorphs and their orderings their names. “The learned potential” is the interatomic potential of that search. Our DFT code, like VASP, is a plane-wave DFT code. r²SCAN+EpsX is a hybrid whose share of exact exchange is set by the crystal's calculated ε∞. These logs supplement a report on the compound, whose other calculations supply the inputs that aren't derived here.

F3-1, one ordering of polymorph F3, as relaxed in r²SCAN+rVV10 with no U, in fractional coordinates:
Cm; a 12.294, b 3.181, c 13.295, α 90.0, β 102.9, γ 90.0
Ga 2a 0.352 0.000 0.118
Ga 2a 0.433 0.500 0.917
Ir 2a 0.374 0.000 0.681
Ir 2a 0.050 0.000 0.304
Ir 2a 0.110 0.500 0.086
Pb 2a 0.172 0.000 0.832
Pb 2a 0.131 0.500 0.547
Pb 2a 0.331 0.000 0.384
O 2a 0.460 0.500 0.655
O 2a 0.282 0.500 0.918
O 2a 0.099 0.000 0.987
O 2a 0.281 0.500 0.134
O 2a 0.454 0.000 0.247
O 2a 0.275 0.000 0.540
O 2a 0.284 0.500 0.707
O 2a 0.452 0.000 0.833
O 2a 0.446 0.000 0.028
O 2a 0.110 0.000 0.179
O 2a 0.141 0.500 0.367
O 2a 0.479 0.500 0.424
Ga has 4 or 6 O at 1.83–2.15 Å; Ir has 6 O at 1.97–2.06 Å; Pb has 3 or 6 O at 2.24–2.79 Å (uncounted ones from 2.85).
By those neighbours, the Ga polyhedra share corners and edges with one another and form chains; the Ir polyhedra share corners and edges with one another and form chains; the Pb polyhedra share corners and edges with one another and form chains and sheets. All the bonds between cations and anions together form a three-dimensional network.

A calculation below may use another cell or other axes, or relax the structure again.

## Magnetism of Ga2Ir3Pb3O12, polymorph F3

These runs look for the magnetic ground state. They fix a Hubbard U, try several fillings of the open shells, and go on to compare spin orders where there are any to compare.

Starting structure, polymorph F3 (state F3-1), as r²SCAN+rVV10 relaxed it
atoms  volume (Å³ an atom)
20     12.670

Our DFT code, linear response in r²SCAN+U, polymorph F3, in a first state, with U in = Ir 4.0 eV, cell repeated 2×2×1
Crystal: 80 atoms, lattice volume = 1013.610 Å³
Ir (atom 14 and its equivalents): n₀ = 6.9073, χ₀ = -0.4592 eV⁻¹, χ = -0.1667 eV⁻¹, U = 3.816 eV
Ir (atom 15 and its equivalents): n₀ = 7.0866, χ₀ = -0.4239 eV⁻¹, χ = -0.1588 eV⁻¹, U = 3.897 eV
Ir (atom 16 and its equivalents): n₀ = 7.2254, χ₀ = -0.3071 eV⁻¹, χ = -0.1344 eV⁻¹, U = 4.121 eV

Our DFT code, linear response in r²SCAN+U, polymorph F3, in the lowest state of the search below, with U in = Ir 3.94 eV, cell repeated 2×2×1
Crystal: 80 atoms, lattice volume = 1013.610 Å³
Ir (atom 14 and its equivalents): n₀ = 6.9769, χ₀ = -0.5160 eV⁻¹, χ = -0.1686 eV⁻¹, U = 3.981 eV
Ir (atom 15 and its equivalents): n₀ = 7.0939, χ₀ = -0.4539 eV⁻¹, χ = -0.1566 eV⁻¹, U = 4.149 eV
Ir (atom 16 and its equivalents): n₀ = 7.2192, χ₀ = -0.3268 eV⁻¹, χ = -0.1371 eV⁻¹, U = 4.183 eV

U by element, polymorph F3. The U used comes from the state before the last search, as the mean over that element's sites, and the last column is how far it moves when recalculated in that search's lowest state
element  U used (eV)  from             change (eV)
Ir       3.94         linear response  0.16

Occupation-matrix control in r²SCAN+U, polymorph F3, Ir with 4 electrons on one of the cell's three Ir ions, over which the whole cell's energy is shared, while the others start as they last ended: 9 of 9 starts converged (the shell has 5 high-spin fillings), and the lowest 9 are listed
start                     above lowest (eV an ion)  gap (eV)  moments (μB)
↑ xz yz x2-y2 xy, ↓ none  0.0000                    0.00      O |m| 0.00 to 0.31 Ir |m| 0.13 to 0.51
↑ z2 xz yz xy, ↓ none     0.0000                    0.00      O |m| 0.00 to 0.31 Ir |m| 0.13 to 0.51
↑ xz yz xy, ↓ xz          0.0000                    0.00      O |m| 0.00 to 0.31 Ir |m| 0.13 to 0.51
↑ xz yz xy, ↓ yz          0.0000                    0.00      O |m| 0.00 to 0.31 Ir |m| 0.13 to 0.51
↑ xz yz, ↓ xz yz          0.0000                    0.00      O |m| 0.00 to 0.31 Ir |m| 0.13 to 0.51
↑ yz xy, ↓ yz xy          0.0000                    0.00      O |m| 0.00 to 0.31 Ir |m| 0.13 to 0.51
↑ z2 xz yz x2-y2, ↓ none  0.0153                    0.18      O |m| 0.00 to 0.29 Ir |m| 0.13 to 0.65
↑ z2 xz x2-y2 xy, ↓ none  0.0153                    0.18      O |m| 0.00 to 0.29 Ir |m| 0.13 to 0.65
↑ z2 yz x2-y2 xy, ↓ none  0.0153                    0.18      O |m| 0.00 to 0.29 Ir |m| 0.13 to 0.65

Occupation-matrix control in r²SCAN+U, polymorph F3, Ir with 5 electrons on one of the cell's three Ir ions, over which the whole cell's energy is shared, while the others start as they last ended: 5 of 5 starts converged, and the lowest 5 end within 1 meV an ion of each other
above lowest (eV an ion)  gap (eV)  moments (μB)
0.0000                    0.00      O |m| 0.00 to 0.31 Ir |m| 0.13 to 0.51

Occupation-matrix control in r²SCAN+U, polymorph F3, Ir with 6 electrons on one of the cell's three Ir ions, over which the whole cell's energy is shared, while the others start as they last ended: 9 of 9 starts converged, and the lowest 9 end within 1 meV an ion of each other
above lowest (eV an ion)  gap (eV)  moments (μB)
0.0000                    0.00      O |m| 0.00 to 0.31 Ir |m| 0.13 to 0.51

Our DFT code, U-ramping in r²SCAN+U, polymorph F3 (some columns)
ramp step   1: up U = 0.0000 eV  F+E_penalty+E_count = -86005.31960775 eV  (n_scf = 29, accepted)
ramp step   2: up U = 0.2500 eV  F+E_penalty+E_count = -86004.76627011 eV  (n_scf = 20, accepted)
ramp step   3: up U = 0.5000 eV  F+E_penalty+E_count = -86004.21908742 eV  (n_scf = 21, accepted)
ramp step   4: up U = 1.0000 eV  F+E_penalty+E_count = -86003.13493436 eV  (n_scf = 13, accepted)
ramp step   5: up U = 1.5000 eV  F+E_penalty+E_count = -86002.06306523 eV  (n_scf = 17, accepted)
ramp step   6: up U = 2.2500 eV  F+E_penalty+E_count = -86000.48409873 eV  (n_scf = 16, accepted)
ramp step   7: up U = 3.0000 eV  F+E_penalty+E_count = -85998.92947898 eV  (n_scf = 14, accepted)
ramp step   8: up U = 3.7500 eV  F+E_penalty+E_count = -85997.40014205 eV  (n_scf = 17, accepted)
ramp step   9: up U = 3.9400 eV  F+E_penalty+E_count = -85997.01673908 eV  (n_scf = 14, accepted)

The routes to the ground state at that U, polymorph F3. Each is named for its start, which the run is free to leave. The fillings tried have the nominal charge's count of electrons, or one within an electron of it. Where none of them beat the state that the search began with, an element's lowest filling is that state's
route                          E (eV)        gap (eV)  moments (μB)
lowest of all                  -85997.05201  0.0       O |m| 0.00 to 0.31 Ir -0.54,+0.27,+0.12
each element's lowest filling  -85997.01435  0.0       O |m| 0.00 to 0.31 Ir +0.51,+0.29,+0.13
Our code's search              -85997.05201  0.0       O |m| 0.00 to 0.31 Ir -0.54,+0.27,+0.12
U-ramping                      -85997.01435  0.0       O |m| 0.00 to 0.31 Ir +0.51,+0.29,+0.13

Unlike fillings after relaxation of the cell and atoms in r²SCAN+U+D4, polymorph F3. The spin orders are calculated on filling 2
state      atoms  volume (Å³ an atom)  space group  E (eV)        gap (eV)  moments (μB)
filling 1  20     12.767               Cm           -85999.47417  0.0       O |m| 0.00 to 0.22 Ir +0.47,+0.28,+0.07
filling 2  20     12.744               Cm           -85999.47973  0.319     O |m| 0.00 to 0.24 Ir +0.75,+0.36,+0.07

The same in HSE06+D4, polymorph F3
state      E (eV)        gap (eV)  moments (μB)
filling 2  -85910.75946  0.588     O |m| 0.00 to 0.25 Ir +0.77,+0.38,+0.15
filling 1  -85910.73419  0.0       O |m| 0.00 to 0.29 Ir +0.66,+0.26,+0.16

The primitive cell to which the supercells and wavevectors below refer, and its spins, polymorph F3
a =   0.0002  -3.1723  -0.0002  (Å; length 3.172)
b =  -6.1869   1.5866   0.0082  (Å; length 6.387)
c =   3.0072  -0.0009 -12.9909  (Å; length 13.334)
element  fractional position   moment (μB)
Ir       0.3721 0.7455 0.6821  +0.75
Ir       0.0513 0.1040 0.3039  +0.36

Collinear spin orders in r²SCAN+U, polymorph F3: the lowest 14 of 24, each against parallel spins in its own supercell (rows of the matrix on the primitive cell)
supercell    spins     above parallel (meV a primitive cell)  gap (eV)
101/010/002  uddu      -72.075                                0.47
101/010/002  uudd      -70.507                                0.44
120/030/001  ududdu    -53.116                                0.35
101/011/003  ududdu    -52.922                                0.35
110/030/001  uuuddd    -51.141                                0.29
110/030/001  uuduud    -50.339                                0.28
101/011/003  uuuudd    -46.257                                0.29
120/030/001  uuuudd    -46.061                                0.27
101/013/004  ududdudu  -45.716                                0.34
101/010/004  ududdudu  -45.394                                0.35
101/013/004  uududdud  -44.001                                0.35
101/011/004  ududdudu  -42.137                                0.35
101/013/004  uuuudddd  -33.877                                0.36
101/010/004  uuuudddd  -33.875                                0.37

The order that is called the lowest from here on, polymorph F3
uddu in 101/010/002

Heisenberg fit, E = −Σ J s·s′ over pairs of unit spins within 8.75 Å, polymorph F3: 24 orders, rms energy 40.068 meV, rms miss of an order that is left out 1.532 meV
pair   distance (Å)  pairs a cell  J (meV)         error (meV)
Ir–Ir  3.17–3.17     2             -15.233         0.279
Ir–Ir  5.67–5.67     1             -5.416          0.364
Ir–Ir  6.16–6.16     2             0.198           0.229
Ir–Ir  6.34–6.34     2             0.425           0.215
Ir–Ir  6.39–6.39     4             -0.025          0.122
Ir–Ir  6.49–6.49     2             -2.343          0.245
Ir–Ir  7.62–7.62     2             0.303           0.186
Ir–Ir  7.80–7.81     4             -0.348          0.108
Ir–Ir  8.24–8.24     2             not determined
Ir–Ir  8.51–8.51     2             not determined

Our DFT code, HSE06, polymorph F3, the lowest order, run in supercell 101/010/002
Crystal: 40 atoms, lattice volume = 509.766 Å³
Magnetization: 0.0000 μB (191.0000 up, 191.0000 down)
Absolute magnetization: 5.0868 μB (∫|ρ↑−ρ↓|, with the PAW one-centre terms)
E sigma→0 (E₀):  -171810.007361 eV

Our DFT code, HSE06, polymorph F3, a rival (uudd in 101/010/002), run in supercell 101/010/002
Crystal: 40 atoms, lattice volume = 509.766 Å³
Magnetization: 0.0000 μB (191.0000 up, 191.0000 down)
Absolute magnetization: 5.0673 μB (∫|ρ↑−ρ↓|, with the PAW one-centre terms)
E sigma→0 (E₀):  -171809.998185 eV

That rival above the lowest order, polymorph F3. It is the closest among the orders that fit one supercell with the lowest, kept their moments before the hybrid and differ from it in the fitted pairs' alignments. The hybrid's difference is rounded to a hundredth of a meV
functional  meV a primitive cell
r²SCAN+U    1.568
HSE06       4.590

Classical Monte Carlo on the fitted couplings, without anisotropy, polymorph F3. Those that aren't determined keep the damped fit's own values. The order parameter m is the root of the spins' share in their strongest wavevector, and the other columns are the largest cell's. χ is from the net moment's mean square with nothing subtracted, so in a cell with a net moment it grows with the cell
T (K)  m, 288 spins  m, 1152 spins  m, 3744 spins  C (k_B a spin)  χ (μB/T a spin)  net moment / saturation  wavevector
3.41   0.553         0.366          0.256          0.98            0.000212         0.002                    0.5 0.25 0.333
4.53   0.524         0.359          0.258          0.80            0.000184         0.002                    0.5 0 0.333
5.6    0.492         0.354          0.295          1.14            0.000199         0.002                    0.5 0.417 0.667
7.43   0.535         0.354          0.244          1.01            0.0002           0.002                    0.5 0.083 0.833
9.86   0.486         0.327          0.229          0.84            0.000209         0.003                    0.5 0.417 0.833
12.2   0.502         0.334          0.226          0.92            0.000204         0.003                    0.5 0.333 0.5
16.2   0.477         0.309          0.240          1.03            0.000201         0.003                    0.5 0 0.167
20     0.471         0.294          0.209          1.16            0.000223         0.004                    0.5 0.333 0.5

Peaks in that Monte Carlo, polymorph F3
spins  peak of m's variance (K)  maximum of smoothed C (K)  its height (k_B a spin)
288    5.17                      57.8                       1.09
1152   4.2                       37.8                       1.23
3744   8.42                      35.2                       1.18
peak of m's variance for 8 sets of couplings drawn from the fit's errors, each cooled through half as many temperatures, 288 spins (K): 20.14, 8.27, 7.7, 8.28, 6.02, 7.89, 20.66, 15.15
their standard deviation (K): 5.97
m at the lowest temperature (2 K), from the smallest cell to the largest: 0.510, 0.326, 0.258
the largest cell's strongest wavevector at the 15 temperatures below the peak: 0.5 0.167 0.167 at 2; 0.5 0.417 0.167 at 2; 0.5 0.167 0.667 at 2; 0.5 0.25 0.333 at 1; others at 8
its highest m there: 0.295, too low to establish an order with one wavevector

The lowest order after its own relaxation in r²SCAN+U+D4, polymorph F3. A supercell has its own k-mesh, so this energy doesn't compare with the primitive cell's
state         atoms  volume (Å³ an atom)  space group  E (eV)        gap (eV)  moments (μB)
lowest order  40     12.76                Cm           -171999.1101  0.538     O |m| 0.00 to 0.21 Ir +0.73,-0.36,-0.00,-0.73,+0.36,+0.00



Our DFT code, the lowest of the runs with spin–orbit coupling, polymorph F3. Fully relativistic potentials give this energy a zero of its own.
r²SCAN+U gives a shell that isn't half full too little orbital moment, in an f shell by several times, so its orbital and total moments here are unreliable
Magnetization: |M| = 0.0000 μB,  M = (+0.0000, -0.0000, +0.0000) μB
E sigma→0 (E₀):  -171633.897052 eV
--- Hubbard shell moments (per corrected site; Tr N in electrons; μ in μ_B) ---
  shell 0 (Ir): Tr N=6.7951  μ_S=(-0.0000, +0.8777, +0.0031)  μ_L=(+0.0058, +0.2592, +0.0013)  μ=(+0.0057, +1.1369, +0.0044)
  shell 1 (Ir): Tr N=7.0253  μ_S=(-0.0011, -0.4516, +0.0011)  μ_L=(+0.0048, -0.2398, +0.0064)  μ=(+0.0037, -0.6914, +0.0075)
  shell 2 (Ir): Tr N=7.2362  μ_S=(-0.0101, +0.0004, +0.0019)  μ_L=(-0.0062, +0.0001, +0.0108)  μ=(-0.0163, +0.0005, +0.0127)
  shell 3 (Ir): Tr N=6.7951  μ_S=(+0.0000, -0.8777, -0.0031)  μ_L=(-0.0058, -0.2592, -0.0013)  μ=(-0.0057, -1.1369, -0.0044)
  shell 4 (Ir): Tr N=7.0253  μ_S=(+0.0011, +0.4516, -0.0011)  μ_L=(-0.0048, +0.2398, -0.0064)  μ=(-0.0037, +0.6914, -0.0075)
  (the other shells' lines are left out)

Our DFT code, high-frequency dielectric tensor by linear response in HSE06, polymorph F3, and the hybrid's share of exact exchange
  7.061    0.239   -0.871
  0.239   11.972    0.102
 -0.871    0.102    9.071
3 / trace = 3 / 28.104 = 0.107
Our DFT code warned that the k-mesh looks too coarse for this response.

### Limits

An order is the lowest only among the collinear ones that were tried, and on the one state of the open shells that they started from. Any temperature is for classical spins with fitted couplings. For an open f shell that isn't half filled, those leave out the shell's large anisotropy, and the temperature is no prediction.

## Thermal expansion and heat capacity of polymorph F3

The phonons here are calculated in the learned interatomic potential that was used for the structure search.

A harmonic crystal doesn't expand. A real one does because its frequencies change with strain, so that straining it can lower the phonons' free energy at the cost of some elastic energy. Two routes are taken. The first expands to first order about the static structure, which gives every direction. The second finds the least of the free energy over several volumes, which also gives the bulk modulus against temperature, but it keeps the static shape of the cell at each volume. Neither includes the change of frequency that the phonons' own amplitudes bring.

Polymorph F3's values are those of ordering F3-1 (Cm, 20 atoms) alone. It stands for 100% of the weight at 300 K, which is its own and that of any other orderings that weren't calculated and are assigned to it. It is periodic, so disorder among the sites isn't included.

### Polymorph F3

The ordering (Cm, 20 atoms) was taken from DFT and relaxed again in the learned potential, since phonons need a structure at rest in the forces that are used. Its volume went from 12.670 to 12.609 Å³ per atom, a change of −0.5%, and the furthest that an atom moved within the cell was 0.048 Å. The conventional cell is then a = 12.313, b = 3.157 and c = 13.310 Å, with α = 90.0°, β = 102.9° and γ = 90.0°.

The force constants come from moving each of the 20 atoms of the primitive cell by ±0.02 Å along three axes, in a supercell of 3260 atoms whose shortest repeat is 36.8 Å. On a mesh of 20×10×4 wave vectors, which avoids Γ, the frequencies reach 22.77 THz and average 10.28 THz. The lowest is 0.29 THz, so none is imaginary.

The mesh's modes are spread as follows, per atom of the crystal. Each mode is divided among the elements by their shares of its kinetic energy.

| Frequency (THz) | All | O | Ga | Ir | Pb |
| --- | --- | --- | --- | --- | --- |
| 0.00 to 0.76 | 0.0052 | 0.0006 | 0.0004 | 0.0018 | 0.0024 |
| 0.76 to 1.52 | 0.0896 | 0.0051 | 0.0024 | 0.0133 | 0.0688 |
| 1.52 to 2.28 | 0.1936 | 0.0083 | 0.0061 | 0.0215 | 0.1577 |
| 2.28 to 3.04 | 0.1582 | 0.0115 | 0.0086 | 0.0359 | 0.1023 |
| 3.04 to 3.79 | 0.1635 | 0.0186 | 0.0195 | 0.0608 | 0.0646 |
| 3.79 to 4.55 | 0.1466 | 0.0183 | 0.0326 | 0.0650 | 0.0308 |
| 4.55 to 5.31 | 0.1270 | 0.0192 | 0.0302 | 0.0681 | 0.0095 |
| 5.31 to 6.07 | 0.0968 | 0.0168 | 0.0360 | 0.0418 | 0.0021 |
| 6.07 to 6.83 | 0.0951 | 0.0219 | 0.0489 | 0.0229 | 0.0014 |
| 6.83 to 7.59 | 0.1066 | 0.0418 | 0.0369 | 0.0262 | 0.0017 |
| 7.59 to 8.35 | 0.0907 | 0.0567 | 0.0144 | 0.0184 | 0.0013 |
| 8.35 to 9.11 | 0.0931 | 0.0720 | 0.0096 | 0.0100 | 0.0015 |
| 9.11 to 9.87 | 0.0905 | 0.0747 | 0.0093 | 0.0055 | 0.0010 |
| 9.87 to 10.63 | 0.1196 | 0.1009 | 0.0110 | 0.0068 | 0.0009 |
| 10.63 to 11.38 | 0.1108 | 0.0970 | 0.0069 | 0.0059 | 0.0010 |
| 11.38 to 12.14 | 0.1129 | 0.1040 | 0.0039 | 0.0038 | 0.0013 |
| 12.14 to 12.90 | 0.0786 | 0.0743 | 0.0013 | 0.0024 | 0.0007 |
| 12.90 to 13.66 | 0.0849 | 0.0813 | 0.0007 | 0.0026 | 0.0003 |
| 13.66 to 14.42 | 0.0840 | 0.0785 | 0.0012 | 0.0042 | 0.0001 |
| 14.42 to 15.18 | 0.1321 | 0.1221 | 0.0017 | 0.0082 | 0.0001 |
| 15.18 to 15.94 | 0.1521 | 0.1411 | 0.0026 | 0.0083 | 0.0001 |
| 15.94 to 16.70 | 0.1684 | 0.1606 | 0.0020 | 0.0057 | 0.0001 |
| 16.70 to 17.46 | 0.0999 | 0.0947 | 0.0012 | 0.0038 | 0.0001 |
| 17.46 to 18.21 | 0.0917 | 0.0872 | 0.0017 | 0.0028 | 0.0001 |
| 18.21 to 18.97 | 0.0537 | 0.0508 | 0.0017 | 0.0012 | 0.0001 |
| 18.97 to 19.73 | 0.0345 | 0.0333 | 0.0007 | 0.0005 | 0.0001 |
| 19.73 to 20.49 | 0.0795 | 0.0752 | 0.0033 | 0.0009 | 0.0001 |
| 20.49 to 21.25 | 0.0405 | 0.0385 | 0.0010 | 0.0010 | 0.0000 |
| 21.25 to 22.01 | 0.0500 | 0.0464 | 0.0033 | 0.0003 | 0.0000 |
| 22.01 to 22.77 | 0.0500 | 0.0486 | 0.0009 | 0.0004 | 0.0000 |

#### Heat capacity and entropy

With x = hν/kT, a mode adds k·x²eˣ/(eˣ − 1)² to the heat capacity, k[x/(eˣ − 1) − ln(1 − e⁻ˣ)] to the entropy, and hν/2 + kT ln(1 − e⁻ˣ) to the free energy. These are averaged over the mesh, and given per atom. The mean square frequency is 142.71 THz², which corresponds to a Debye temperature of (h/k)·√(5⟨ν²⟩/3) = 740 K.

| T (K) | Free energy (meV) | Energy (meV) | Entropy (k) | Cv (k) | Cv (J/(g K)) |
| --- | --- | --- | --- | --- | --- |
| 0 | 63.75 | 63.75 | 0.0000 | 0.0000 | 0.0000 |
| 30 | 63.67 | 63.95 | 0.1084 | 0.2423 | 0.0263 |
| 40 | 63.54 | 64.22 | 0.1965 | 0.3757 | 0.0408 |
| 50 | 63.33 | 64.60 | 0.2940 | 0.5013 | 0.0545 |
| 75 | 62.42 | 65.99 | 0.5517 | 0.7824 | 0.0851 |
| 100 | 60.95 | 67.95 | 0.8119 | 1.0357 | 0.1126 |
| 125 | 58.93 | 70.44 | 1.0687 | 1.2718 | 0.1383 |
| 150 | 56.35 | 73.42 | 1.3201 | 1.4892 | 0.1619 |
| 200 | 49.62 | 80.65 | 1.8009 | 1.8547 | 0.2016 |
| 250 | 40.88 | 89.26 | 2.2457 | 2.1270 | 0.2312 |
| 300 | 30.32 | 98.87 | 2.6518 | 2.3239 | 0.2526 |
| 350 | 18.08 | 109.21 | 3.0214 | 2.4663 | 0.2681 |
| 400 | 4.33 | 120.07 | 3.3579 | 2.5708 | 0.2795 |
| 450 | −10.81 | 131.33 | 3.6654 | 2.6487 | 0.2879 |
| 500 | −27.22 | 142.87 | 3.9476 | 2.7080 | 0.2944 |
| 600 | −63.45 | 166.59 | 4.4492 | 2.7900 | 0.3033 |
| 700 | −103.71 | 190.87 | 4.8835 | 2.8424 | 0.3090 |
| 800 | −147.47 | 215.53 | 5.2655 | 2.8776 | 0.3128 |
| 900 | −194.34 | 240.44 | 5.6059 | 2.9023 | 0.3155 |
| 1000 | −243.99 | 265.53 | 5.9127 | 2.9203 | 0.3175 |

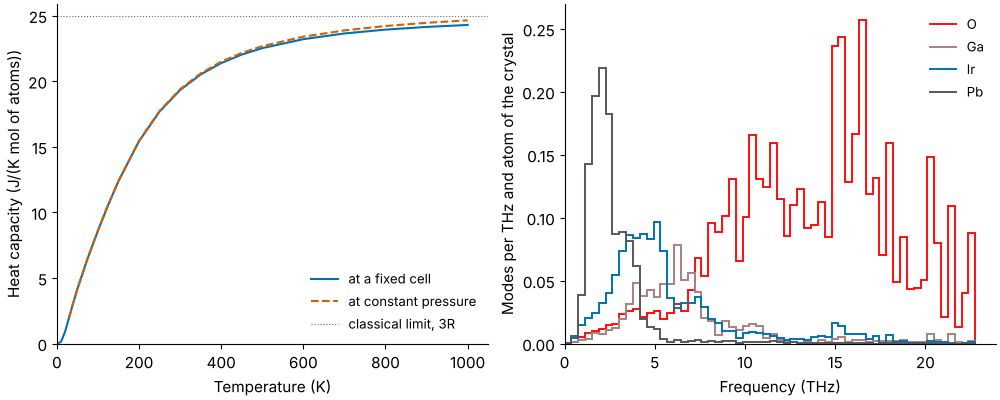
The lattice's heat capacity in F3 (left), and the density of the phonons from which it comes, divided among the elements by their shares of each mode's kinetic energy (right).

#### Stiffness

The cell was strained by ±0.6% in each of the six Voigt directions, with shears as engineering strains, and its atoms were relaxed each time. x, y and z are the Cartesian axes in which the conventional cell's unit vectors are a = (−1.000, 0.000, 0.000), b = (0.000, 1.000, 0.000), c = (0.224, 0.000, −0.975). Stresses are in GPa, and positive in tension.

| Strain | xx | yy | zz | yz | xz | xy | Energy (meV/atom) | Largest shift (Å) |
| --- | --- | --- | --- | --- | --- | --- | --- | --- |
| +xx | 0.977 | 0.475 | 0.357 | 0.000 | 0.054 | 0.000 | 0.235 | 0.017 |
| −xx | −1.028 | −0.513 | −0.391 | 0.000 | −0.061 | 0.000 | 0.241 | 0.017 |
| +yy | 0.483 | 1.951 | 0.277 | 0.000 | 0.074 | 0.000 | 0.462 | 0.010 |
| −yy | −0.504 | −1.979 | −0.293 | 0.000 | −0.074 | 0.000 | 0.466 | 0.010 |
| +zz | 0.362 | 0.276 | 0.949 | 0.000 | 0.042 | 0.000 | 0.226 | 0.021 |
| −zz | −0.387 | −0.294 | −0.986 | 0.000 | −0.033 | 0.000 | 0.231 | 0.021 |
| +yz | −0.002 | 0.000 | −0.003 | 0.252 | −0.001 | 0.085 | 0.060 | 0.013 |
| −yz | −0.002 | 0.000 | −0.002 | −0.252 | −0.001 | −0.085 | 0.060 | 0.013 |
| +xz | 0.054 | 0.071 | 0.033 | 0.000 | 0.327 | 0.000 | 0.077 | 0.011 |
| −xz | −0.061 | −0.077 | −0.040 | 0.000 | −0.326 | 0.000 | 0.077 | 0.011 |
| +xy | 0.000 | 0.001 | 0.000 | 0.086 | 0.001 | 0.257 | 0.061 | 0.014 |
| −xy | 0.000 | 0.001 | 0.000 | −0.086 | 0.001 | −0.257 | 0.061 | 0.014 |

Each column of the stiffness is the difference between two such stresses over 0.012. So C₁₁ = (0.977 − (−1.028))/0.012 = 167.1 GPa. Making the matrix symmetric and giving it the relaxed structure's symmetry changes no entry by more than 0.1 GPa.

| C (GPa) | xx | yy | zz | yz | xz | xy |
| --- | --- | --- | --- | --- | --- | --- |
| xx | 167.1 | 82.3 | 62.4 | 0.0 | 9.6 | 0.0 |
| yy | 82.3 | 327.5 | 47.5 | 0.0 | 12.4 | 0.0 |
| zz | 62.4 | 47.5 | 161.2 | 0.0 | 6.2 | 0.0 |
| yz | 0.0 | 0.0 | 0.0 | 42.0 | 0.0 | 14.3 |
| xz | 9.6 | 12.4 | 6.2 | 0.0 | 54.4 | 0.0 |
| xy | 0.0 | 0.0 | 0.0 | 14.3 | 0.0 | 42.8 |

Its least eigenvalue is 28.2 GPa, so it resists every strain. Its inverse is the compliance S, and one over the sum of S's upper left nine entries is the static bulk modulus under even pressure, 104.1 GPa.

#### Grüneisen parameters

The force constants were calculated again in each of the twelve strained cells. A mode with eigenvector e and angular frequency ω then has γᵢ = −⟨e|∂D/∂εᵢ|e⟩/(2ω²) = −∂ln ω/∂εᵢ, where D is the dynamical matrix, and its volume parameter is the mean of γ along x, y and z. The optical modes at Γ are these. Each tensor is given the relaxed structure's symmetry, since a supercell can have less. Modes within 0.005 THz share their mean. No separate long-range electric term is added to the phonons, so the splitting of longitudinal from transverse optical modes is missing at Γ and rough near it.

| Mode | THz | Mostly | γ xx | γ yy | γ zz | γ volume |
| --- | --- | --- | --- | --- | --- | --- |
| 4 | 1.08 | Pb 89% | 1.14 | −0.87 | −2.12 | −0.62 |
| 5 | 1.28 | Pb 80% | 2.47 | 0.63 | 0.27 | 1.12 |
| 6 | 1.50 | Pb 71% | 1.84 | 2.14 | 2.32 | 2.10 |
| 7 | 1.63 | Pb 42% | 1.22 | −0.19 | −1.41 | −0.13 |
| 8 | 1.71 | Pb 52% | 2.75 | 1.33 | 0.44 | 1.51 |
| 9 | 2.04 | Ir 47% | −0.55 | −0.03 | −0.52 | −0.37 |
| 10 | 2.17 | Pb 68% | 1.66 | 0.98 | 2.10 | 1.58 |
| 11 | 2.55 | Pb 61% | 0.99 | 1.89 | 1.93 | 1.60 |
| 12 | 2.91 | Pb 68% | 1.48 | 1.29 | 2.70 | 1.83 |
| 13 | 2.99 | Pb 60% | 1.29 | 1.41 | 1.67 | 1.46 |
| 14 | 3.19 | Ir 50% | 0.51 | 0.94 | 2.64 | 1.36 |
| 15 | 3.23 | Ir 71% | 0.24 | 0.16 | −0.05 | 0.12 |
| 16 | 3.69 | Ga 69% | 0.26 | 0.24 | 0.19 | 0.23 |
| 17 | 3.75 | Ir 49% | 0.37 | 0.78 | −0.01 | 0.38 |
| 18 | 4.07 | Pb 54% | 1.08 | 0.96 | 0.46 | 0.83 |
| 19 | 4.12 | Ga 62% | 0.78 | 1.66 | 1.13 | 1.19 |
| 20 | 5.06 | Ga 35% | 0.98 | 1.49 | 1.20 | 1.23 |
| 21 | 5.12 | Ir 61% | 0.19 | 0.60 | 1.21 | 0.67 |
| 22 | 6.23 | Ga 59% | 0.35 | 0.24 | 1.18 | 0.59 |
| 23 | 6.94 | Ga 71% | 0.50 | 0.91 | 0.17 | 0.52 |
| 24 | 7.26 | O 89% | 1.19 | 0.55 | 0.33 | 0.69 |
| 25 | 7.92 | O 82% | −0.21 | −0.21 | 0.07 | −0.12 |
| 26 | 8.10 | O 56% | −0.52 | 0.59 | 0.91 | 0.33 |
| 27 | 8.66 | O 92% | 1.49 | 1.03 | −0.02 | 0.83 |
| 28 | 8.68 | O 69% | 0.75 | 1.00 | 0.93 | 0.89 |
| 29 | 9.29 | O 94% | −0.51 | −1.00 | −0.28 | −0.60 |
| 30 | 9.81 | O 94% | −0.35 | −0.67 | −0.51 | −0.51 |
| 31 | 10.47 | O 83% | 0.45 | 0.68 | 0.65 | 0.59 |
| 32 | 10.49 | O 83% | 0.77 | 0.36 | 0.20 | 0.45 |
| 33 | 10.80 | O 89% | 0.59 | 0.68 | 0.58 | 0.62 |
| 34 | 11.25 | O 96% | 1.02 | 0.14 | −0.36 | 0.27 |
| 35 | 11.30 | O 83% | 0.28 | 0.54 | 1.17 | 0.66 |
| 36 | 11.85 | O 92% | 0.38 | 0.26 | 0.78 | 0.47 |
| 37 | 12.63 | O 90% | 0.13 | 0.51 | 0.93 | 0.52 |
| 38 | 13.16 | O 98% | 0.59 | 2.92 | 1.14 | 1.55 |
| 39 | 13.30 | O 93% | 0.23 | 0.28 | 0.45 | 0.32 |
| 40 | 13.90 | O 93% | 0.67 | 0.15 | 0.17 | 0.33 |
| 41 | 14.17 | O 92% | −0.44 | 1.77 | 0.37 | 0.57 |
| 42 | 15.21 | O 89% | 0.48 | 2.89 | 0.57 | 1.31 |
| 43 | 15.22 | O 90% | 0.82 | 0.46 | 0.97 | 0.75 |
| 44 | 15.47 | O 95% | 0.75 | 0.52 | 0.98 | 0.75 |
| 45 | 15.58 | O 93% | 0.68 | 0.46 | 0.76 | 0.63 |
| 46 | 15.74 | O 92% | 0.69 | 0.60 | 0.96 | 0.75 |
| 47 | 16.06 | O 95% | 0.91 | 2.20 | 1.06 | 1.39 |
| 48 | 16.19 | O 92% | 0.70 | 0.69 | 0.87 | 0.75 |
| 49 | 16.61 | O 99% | 0.78 | 1.38 | 0.83 | 1.00 |
| 50 | 16.69 | O 90% | −0.27 | 1.06 | 0.38 | 0.39 |
| 51 | 17.12 | O 93% | 0.89 | 1.66 | 1.04 | 1.20 |
| 52 | 17.41 | O 95% | 0.61 | 0.77 | 1.17 | 0.85 |
| 53 | 17.91 | O 91% | 0.51 | 1.90 | 0.75 | 1.05 |
| 54 | 18.38 | O 91% | 1.36 | 1.73 | 0.71 | 1.27 |
| 55 | 18.58 | O 95% | 0.96 | 0.72 | 0.33 | 0.67 |
| 56 | 20.10 | O 86% | 2.10 | 1.85 | 0.27 | 1.41 |
| 57 | 20.12 | O 97% | 0.79 | 0.68 | 0.41 | 0.63 |
| 58 | 20.98 | O 95% | 0.77 | 0.93 | 0.94 | 0.88 |
| 59 | 21.30 | O 95% | 0.96 | 0.72 | 0.94 | 0.88 |
| 60 | 22.69 | O 97% | 0.95 | 0.79 | 0.80 | 0.84 |

Over the whole mesh, with the branches numbered by frequency at each wave vector:

| Branch | Range (THz) | Mean γ | Its standard deviation | Heat capacity at 300 K (k) | Mostly |
| --- | --- | --- | --- | --- | --- |
| 1 | 0.29 to 1.42 | −1.26 | 0.97 | 0.997 | Pb 80% |
| 2 | 0.36 to 1.85 | 0.08 | 0.97 | 0.995 | Pb 80% |
| 3 | 0.52 to 1.98 | 1.75 | 0.93 | 0.994 | Pb 83% |
| 4 | 1.02 to 2.11 | 1.50 | 0.62 | 0.992 | Pb 85% |
| 5 | 1.27 to 2.38 | 1.10 | 0.34 | 0.991 | Pb 85% |
| 6 | 1.33 to 2.52 | 1.12 | 0.25 | 0.990 | Pb 83% |
| 7 | 1.63 to 3.41 | 0.83 | 0.45 | 0.985 | Pb 68% |
| 8 | 1.71 to 3.80 | 1.04 | 0.41 | 0.982 | Pb 70% |
| 9 | 1.96 to 3.86 | 1.20 | 0.39 | 0.980 | Pb 54% |
| 10 | 2.11 to 4.16 | 1.25 | 0.44 | 0.978 | Pb 43% |
| 11 | 2.49 to 4.49 | 0.63 | 0.35 | 0.974 | Ir 48% |
| 12 | 2.63 to 4.64 | 0.72 | 0.51 | 0.971 | Ir 52% |
| 13 | 2.81 to 4.96 | 0.38 | 0.37 | 0.967 | Ir 50% |
| 14 | 3.08 to 5.05 | 0.38 | 0.29 | 0.964 | Ir 56% |
| 15 | 3.31 to 5.19 | 0.58 | 0.27 | 0.960 | Ir 52% |
| 16 | 3.58 to 5.39 | 0.46 | 0.25 | 0.954 | Ir 54% |
| 17 | 3.70 to 5.66 | 0.37 | 0.24 | 0.949 | Ir 49% |
| 18 | 3.96 to 6.02 | 0.48 | 0.36 | 0.943 | Ga 39% |
| 19 | 4.08 to 6.47 | 0.59 | 0.41 | 0.937 | Ga 44% |
| 20 | 4.59 to 7.07 | 0.75 | 0.36 | 0.927 | Ga 34% |
| 21 | 5.10 to 7.37 | 0.66 | 0.16 | 0.920 | Ir 43% |
| 22 | 6.01 to 7.49 | 0.62 | 0.16 | 0.910 | Ga 50% |
| 23 | 6.46 to 7.71 | 0.62 | 0.20 | 0.902 | Ga 45% |
| 24 | 6.90 to 7.82 | 0.34 | 0.18 | 0.891 | O 40% |
| 25 | 7.43 to 8.20 | 0.56 | 0.32 | 0.876 | O 66% |
| 26 | 8.04 to 8.64 | 0.34 | 0.31 | 0.864 | O 78% |
| 27 | 8.51 to 9.10 | 0.52 | 0.26 | 0.850 | O 79% |
| 28 | 8.73 to 9.55 | 0.68 | 0.16 | 0.839 | O 78% |
| 29 | 9.21 to 9.79 | 0.29 | 0.58 | 0.827 | O 83% |
| 30 | 9.78 to 10.29 | 0.20 | 0.52 | 0.810 | O 81% |
| 31 | 10.06 to 10.54 | 0.69 | 0.31 | 0.799 | O 88% |
| 32 | 10.39 to 10.89 | 0.57 | 0.27 | 0.790 | O 83% |
| 33 | 10.63 to 11.19 | 0.56 | 0.19 | 0.780 | O 89% |
| 34 | 11.09 to 11.51 | 0.46 | 0.14 | 0.766 | O 92% |
| 35 | 11.29 to 11.75 | 0.48 | 0.11 | 0.759 | O 90% |
| 36 | 11.63 to 12.14 | 0.40 | 0.11 | 0.744 | O 93% |
| 37 | 12.20 to 12.65 | 0.52 | 0.15 | 0.727 | O 94% |
| 38 | 12.56 to 13.16 | 0.46 | 0.32 | 0.711 | O 96% |
| 39 | 13.10 to 13.57 | 0.83 | 0.32 | 0.695 | O 96% |
| 40 | 13.49 to 14.02 | 0.78 | 0.30 | 0.677 | O 95% |
| 41 | 14.01 to 14.69 | 0.76 | 0.16 | 0.657 | O 92% |
| 42 | 14.34 to 15.14 | 0.90 | 0.11 | 0.642 | O 92% |
| 43 | 14.67 to 15.26 | 0.97 | 0.11 | 0.634 | O 93% |
| 44 | 14.91 to 15.51 | 0.90 | 0.09 | 0.626 | O 92% |
| 45 | 15.19 to 15.64 | 0.90 | 0.11 | 0.619 | O 92% |
| 46 | 15.36 to 15.90 | 0.89 | 0.09 | 0.611 | O 93% |
| 47 | 15.64 to 16.11 | 1.08 | 0.10 | 0.600 | O 94% |
| 48 | 15.93 to 16.58 | 0.96 | 0.09 | 0.590 | O 94% |
| 49 | 16.21 to 16.71 | 0.89 | 0.19 | 0.580 | O 96% |
| 50 | 16.35 to 17.10 | 0.89 | 0.27 | 0.573 | O 95% |
| 51 | 16.66 to 17.22 | 0.65 | 0.36 | 0.563 | O 97% |
| 52 | 17.01 to 17.40 | 1.12 | 0.10 | 0.551 | O 95% |
| 53 | 17.63 to 17.94 | 0.86 | 0.11 | 0.529 | O 95% |
| 54 | 18.01 to 18.38 | 0.84 | 0.15 | 0.519 | O 95% |
| 55 | 18.47 to 19.11 | 1.05 | 0.17 | 0.497 | O 95% |
| 56 | 19.23 to 20.22 | 0.91 | 0.28 | 0.465 | O 95% |
| 57 | 19.99 to 20.58 | 0.99 | 0.19 | 0.444 | O 94% |
| 58 | 20.27 to 20.97 | 0.91 | 0.08 | 0.433 | O 96% |
| 59 | 21.30 to 21.67 | 1.05 | 0.08 | 0.404 | O 93% |
| 60 | 22.30 to 22.77 | 0.88 | 0.04 | 0.374 | O 97% |

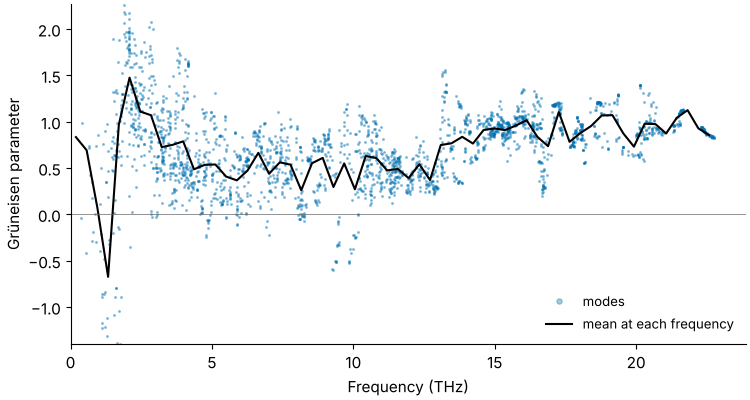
The volume Grüneisen parameters of 2,500 modes of F3 picked at random from the mesh, of which 31 lie outside the plot. A positive one softens as the crystal swells. Modes with a negative one hold 6.0% of the heat capacity at 300 K.

#### Expansion to first order

Warming at a fixed cell builds up a thermal pressure, positive in compression, whose slope with temperature is Σ c·γᵢ/V over the modes, where c is a mode's heat capacity. Letting the cell yield turns that into α = S·Σ c·γ/V. At 300 K, Cv = 2.3239 k per atom and V = 12.609 Å³ per atom, so Cv/V = 2.5447 MPa/K.

| Direction | γ, weighted by heat capacity | Thermal pressure's slope (MPa/K) | α (10⁻⁶/K) |
| --- | --- | --- | --- |
| xx | 0.586 | 1.492 | 4.09 |
| yy | 0.834 | 2.121 | 4.46 |
| zz | 0.651 | 1.656 | 7.47 |
| yz | 0.000 | 0.000 | 0.00 |
| xz | 0.001 | 0.002 | −2.54 |
| xy | 0.000 | 0.000 | 0.00 |

The first three add up to a volume coefficient of 16.0×10⁻⁶/K, and the shears are engineering strains. The tensor's principal values are 3.7, 4.5, 7.9×10⁻⁶/K. Zero-point motion alone swells the static cell by 0.55% in volume. The heat capacity at constant pressure adds T·V·α·C·α, which is 0.0077 k per atom at 300 K.

| T (K) | γ = αBV/Cv | α along a (10⁻⁶/K) | along b | along c | α volume | Volume over the static one (%) | Cp (J/(K mol of atoms)) |
| --- | --- | --- | --- | --- | --- | --- | --- |
| 30 | 0.728 | 1.05 | −0.11 | 1.03 | 1.86 | 0.550 | 2.015 |
| 40 | 0.769 | 1.43 | 0.06 | 1.71 | 3.04 | 0.553 | 3.124 |
| 50 | 0.765 | 1.69 | 0.28 | 2.27 | 4.03 | 0.556 | 4.169 |
| 75 | 0.718 | 2.06 | 0.84 | 3.28 | 5.91 | 0.569 | 6.508 |
| 100 | 0.680 | 2.31 | 1.37 | 4.02 | 7.41 | 0.585 | 8.615 |
| 125 | 0.659 | 2.55 | 1.90 | 4.69 | 8.82 | 0.606 | 10.582 |
| 150 | 0.650 | 2.80 | 2.40 | 5.31 | 10.18 | 0.629 | 12.395 |
| 200 | 0.648 | 3.30 | 3.29 | 6.41 | 12.63 | 0.687 | 15.447 |
| 250 | 0.651 | 3.74 | 3.97 | 7.25 | 14.57 | 0.755 | 17.729 |
| 300 | 0.656 | 4.09 | 4.46 | 7.86 | 16.02 | 0.832 | 19.386 |
| 350 | 0.659 | 4.37 | 4.82 | 8.30 | 17.10 | 0.914 | 20.591 |
| 400 | 0.662 | 4.58 | 5.08 | 8.63 | 17.89 | 1.002 | 21.481 |
| 450 | 0.664 | 4.74 | 5.27 | 8.87 | 18.49 | 1.093 | 22.150 |
| 500 | 0.665 | 4.87 | 5.42 | 9.06 | 18.95 | 1.187 | 22.664 |
| 600 | 0.667 | 5.05 | 5.62 | 9.32 | 19.59 | 1.380 | 23.389 |
| 700 | 0.669 | 5.17 | 5.75 | 9.48 | 20.00 | 1.578 | 23.865 |
| 800 | 0.670 | 5.25 | 5.84 | 9.59 | 20.27 | 1.779 | 24.199 |
| 900 | 0.670 | 5.30 | 5.90 | 9.67 | 20.47 | 1.983 | 24.444 |
| 1000 | 0.671 | 5.35 | 5.95 | 9.72 | 20.61 | 2.188 | 24.634 |

Under 30 K the mesh is too coarse for the few modes that count.

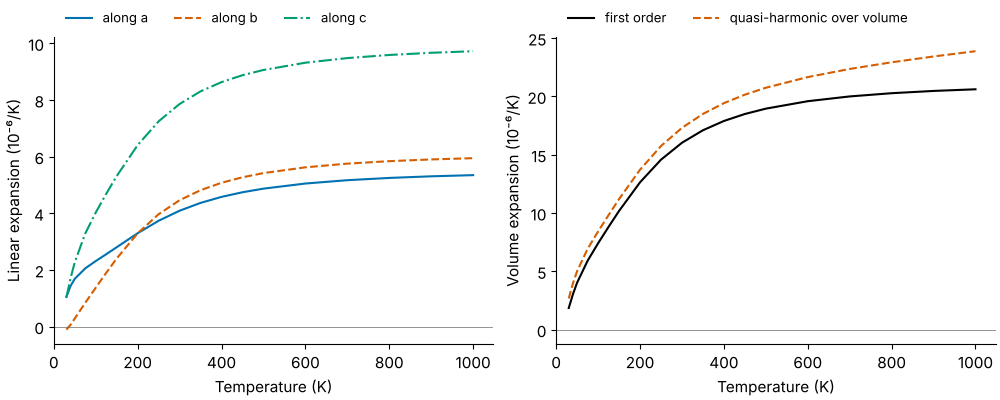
The coefficients of thermal expansion of F3, along the conventional cell's axes to first order (left) and of its volume (right). The quasi-harmonic curve ends where its least free energy leaves the volumes in the fit, or at 1,000 K.

#### The quasi-harmonic approximation over volume

At each of these volumes the cell's shape and the atoms were relaxed in the static potential, and the phonons were calculated again. Energies are in meV per atom, the static one being measured from the static minimum.

| Change (%) | Volume (Å³/atom) | Static energy | Static pressure (GPa) | Lowest mode (THz) | Mean (THz) | Phonons' free energy at 0 K | 300 K | 600 K | 900 K | In the fit |
| --- | --- | --- | --- | --- | --- | --- | --- | --- | --- | --- |
| −3.5 | 12.167 | 5.43 | 4.137 | 0.30 | 10.538 | 65.37 | 32.73 | −59.50 | −188.66 | yes |
| −2.0 | 12.357 | 1.69 | 2.214 | 0.30 | 10.421 | 64.65 | 31.67 | −61.23 | −191.15 | yes |
| −1.0 | 12.483 | 0.42 | 1.040 | 0.29 | 10.342 | 64.16 | 30.86 | −62.60 | −193.13 | yes |
| 0.0 | 12.609 | 0.00 | 0.000 | 0.29 | 10.276 | 63.75 | 30.32 | −63.45 | −194.34 | yes |
| 1.0 | 12.735 | 0.40 | −0.995 | 0.29 | 10.200 | 63.28 | 29.54 | −64.78 | −196.26 | yes |
| 2.0 | 12.861 | 1.54 | −1.901 | 0.29 | 10.134 | 62.87 | 28.88 | −65.88 | −197.84 | yes |
| 3.5 | 13.050 | 4.52 | −3.116 | 0.28 | 10.040 | 62.28 | 27.92 | −67.50 | −200.19 | yes |
| 5.0 | 13.239 | 8.84 | −4.174 | 0.28 | 9.953 | 61.74 | 27.03 | −69.03 | −202.39 | yes |
| 7.0 | 13.491 | 16.40 | −5.398 | 0.28 | 9.843 | 61.06 | 25.82 | −71.11 | −205.42 | yes |
| 9.5 | 13.807 | 28.27 | −6.615 | 0.26 | 9.723 | 60.31 | 24.33 | −73.74 | −209.24 | yes |

The static energy is fitted by a third-order Birch–Murnaghan curve, which gives the calculated pressures within 0.02 GPa, and the phonons' free energy by a parabola, which misses it at 300 K by at most 0.081 meV per atom. Their sum F is least at the equilibrium volume. There B = V·∂²F/∂V², α = (∂s/∂V)/B with s the entropy, and Cp = Cv + T·V·B·α².

| T (K) | Volume (Å³/atom) | B (GPa) | α volume (10⁻⁶/K) | The same to first order | Cp (J/(K mol of atoms)) |
| --- | --- | --- | --- | --- | --- |
| 0 | 12.6764 | 100.7 | 0.0 | 0.0 | 0.000 |
| 50 | 12.6780 | 100.5 | 5.0 | 4.0 | 4.197 |
| 75 | 12.6797 | 100.3 | 6.9 | 5.9 | 6.536 |
| 100 | 12.6821 | 100.1 | 8.4 | 7.4 | 8.648 |
| 125 | 12.6850 | 99.9 | 9.8 | 8.8 | 10.622 |
| 150 | 12.6883 | 99.6 | 11.2 | 10.2 | 12.441 |
| 200 | 12.6965 | 99.1 | 13.7 | 12.6 | 15.501 |
| 250 | 12.7059 | 98.5 | 15.7 | 14.6 | 17.785 |
| 300 | 12.7162 | 97.9 | 17.3 | 16.0 | 19.440 |
| 350 | 12.7276 | 97.3 | 18.5 | 17.1 | 20.644 |
| 400 | 12.7399 | 96.6 | 19.4 | 17.9 | 21.531 |
| 450 | 12.7522 | 96.0 | 20.1 | 18.5 | 22.199 |
| 500 | 12.7653 | 95.3 | 20.7 | 18.9 | 22.712 |
| 600 | 12.7924 | 94.0 | 21.7 | 19.6 | 23.435 |
| 700 | 12.8207 | 92.6 | 22.4 | 20.0 | 23.913 |
| 800 | 12.8497 | 91.2 | 22.9 | 20.3 | 24.249 |
| 900 | 12.8797 | 89.9 | 23.4 | 20.5 | 24.499 |
| 1000 | 12.9100 | 88.5 | 23.9 | 20.6 | 24.695 |

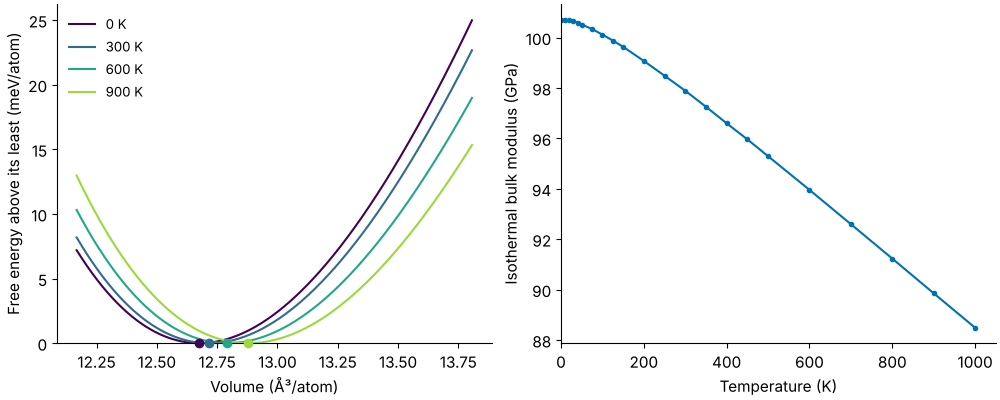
The fitted quasi-harmonic free energy of F3 against volume, each curve measured from its own lowest value, with a dot on each minimum that lies inside the range (left). The bulk modulus is the curvature at the minimum (right).

#### Error bars

The first-order calculation was repeated with a supercell of 1360 atoms, a mesh of 14×8×4 and strains of ±1.0%. Its lowest mode is 0.35 THz. At 300 K the two runs give the following.

| Run | α along a (10⁻⁶/K) | along b | along c | α volume | γ = αBV/Cv | Static B (GPa) | Cp (J/(K mol of atoms)) | Entropy (J/(K mol of atoms)) |
| --- | --- | --- | --- | --- | --- | --- | --- | --- |
| Main | 4.09 | 4.46 | 7.86 | 16.02 | 0.66 | 104.11 | 19.39 | 22.05 |
| Repeated | 5.04 | 3.66 | 6.04 | 14.33 | 0.58 | 102.46 | 19.37 | 22.04 |

The fit over volume was repeated without an outer volume.

| Fit | B (GPa) | α volume (10⁻⁶/K) |
| --- | --- | --- |
| All volumes | 97.89 | 17.30 |
| Without the smallest | 97.86 | 17.21 |
| Without the largest | 98.21 | 17.25 |

| Value | Source | Arithmetic | Change |
| --- | --- | --- | --- |
| Volume expansion, first order (10⁻⁶/K) | supercell, mesh and strain | 14.33 − 16.02 | −1.69 |
| Volume expansion, first order (10⁻⁶/K) | the two theories | 17.30 − 16.02 | 1.28 |
| Volume expansion, quasi-harmonic over volume (10⁻⁶/K) | the two theories | 16.02 − 17.30 | −1.28 |
| Volume expansion, quasi-harmonic over volume (10⁻⁶/K) | the fit's range | 17.21 − 17.30 | −0.09 |
| Grüneisen parameter, αBV/Cv | supercell, mesh and strain | 0.58 − 0.66 | −0.08 |
| Grüneisen parameter, αBV/Cv | the two theories | 1.28 × 0.0409, which is BV/Cv in 10⁶ K | 0.05 |
| Cp (J/(K mol of atoms)) | supercell, mesh and strain | 19.37 − 19.39 | −0.02 |
| Cp (J/(K mol of atoms)) | the expansion's bar | 2 × 2.12/16.02 × 0.06, which is Cp − Cv | 0.02 |
| Vibrational entropy (J/(K mol of atoms)) | supercell, mesh and strain | 22.04 − 22.05 | −0.01 |
| Static bulk modulus (GPa) | supercell, mesh and strain | 102.46 − 104.11 | −1.65 |
| Bulk modulus, quasi-harmonic over volume (GPa) | the fit's range | 98.21 − 97.89 | 0.32 |

A value's bar is the root of the sum of the squares of its changes, and at least one in the last place that is printed.

### The polymorph's values

| At 300 K | Value | Error bar | The bar covers |
| --- | --- | --- | --- |
| Volume expansion, first order (10⁻⁶/K) | 16.0 | ±2.1 | supercell, mesh and strain; the two theories |
| Volume expansion, quasi-harmonic over volume (10⁻⁶/K) | 17.3 | ±1.3 | the two theories; the fit's range |
| Grüneisen parameter, αBV/Cv | 0.66 | ±0.09 | supercell, mesh and strain; the two theories |
| Cp (J/(K mol of atoms)) | 19.39 | ±0.03 | supercell, mesh and strain; the expansion's bar |
| Vibrational entropy (J/(K mol of atoms)) | 22.05 | ±0.01 | supercell, mesh and strain |
| Static bulk modulus (GPa) | 104.1 | ±1.6 | supercell, mesh and strain |
| Bulk modulus, quasi-harmonic over volume (GPa) | 97.9 | ±0.3 | the fit's range |
| Cp (J/(g K)) | 0.253 | ±0.001 | supercell, mesh and strain; the expansion's bar |
| Debye temperature of the hot limit, from the mean square frequency (K) | 740 | not calculated | nothing |

The linear expansion of F3 at 300 K, to first order and in 10⁻⁶/K, is:

| Run | Along a | Along b | Along c | Least principal value | Middle | Greatest |
| --- | --- | --- | --- | --- | --- | --- |
| Main | 4.1 | 4.5 | 7.9 | 3.7 | 4.5 | 7.9 |
| Repeated with other settings | 5.0 | 3.7 | 6.0 | 3.7 | 4.3 | 6.4 |

As a test, six supercells were drawn from the harmonic phonons' own distribution of displacements, with zero-point motion. This is the rms force that the harmonic constants miss in them, as a share of the whole, at the first of 100, 300 and 600 K where it passes 40%. The test's supercell is smaller than the phonons', and has harmonic constants of its own. A large share need not shift an element's mean frequency much.

| T (K) | All atoms of F3 | O | Ga | Ir | Pb |
| --- | --- | --- | --- | --- | --- |
| 600 | 29% | 29% | 32% | 22% | 43% |

No bar covers anharmonicity beyond the quasi-harmonic level or the functional's error. The potential has no spins, so magnetic order, its heat capacity and its coupling to the lattice are left out. For Pb in F3 43% of the rms force isn't harmonic at 600 K, so that element's motion is rough from there. No separate long-range electric term is added to the phonons, so the splitting of longitudinal from transverse optical modes is missing at Γ and rough near it. Values above room temperature assume that the phase survives. The electrons' heat capacity is left out.

## Thermal conductivity of the lattice of polymorph F3

The phonons here are calculated in the learned interatomic potential that was used for the structure search.

Phonons carry heat in two ways. Each mode travels as a particle until it is scattered, which gives κ = Σ c·v·v·τ/V from its heat capacity c, group velocity v and lifetime τ. Where branches lie closer together than their widths, heat also passes between them like a wave. That second part, the coherence, comes from the terms of the Green–Kubo formula that join two different branches at one wave vector, each weighted by a Lorentzian of their difference in frequency with the sum of their widths. It is negligible in simple crystals, but its share grows with temperature, and it can dominate in large or soft cells. Both need the modes' widths, and so the cubic part of the energy.

Polymorph F3's values are those of ordering F3-1 (Cm, 20 atoms) alone. It stands for 100% of the weight at 300 K, which is its own and that of any other orderings that weren't calculated and are assigned to it. It is periodic, so disorder among the sites isn't included.

### Polymorph F3

The structure (20 atoms in the primitive cell) is at rest in the potential, and its harmonic constants come from a supercell of 3260 atoms.

#### How anharmonic it is

Six supercells were drawn at each temperature from the harmonic phonons' own distribution of displacements, with zero-point motion and without modes under 0.3 THz. The measure is the rms of the force that the harmonic constants miss, over the rms of the whole force. The test's supercell is smaller than the phonons', and has harmonic constants of its own. Perturbation theory is taken here to be rough where that passes 0.4.

| T (K) | All atoms | O | Ga | Ir | Pb |
| --- | --- | --- | --- | --- | --- |
| 100 | 0.173 | 0.166 | 0.211 | 0.157 | 0.270 |
| 300 | 0.216 | 0.210 | 0.270 | 0.185 | 0.313 |
| 600 | 0.292 | 0.293 | 0.323 | 0.219 | 0.428 |

#### Third-order force constants

Each atom of the primitive cell was moved by ±0.03 Å along each axis, together with each atom within 5.21 Å of it, in a supercell of 140 atoms. That took 34,416 supercells. From the force F on a third atom, Φ = −[F(+,+) − F(+,−) − F(−,+) + F(−,−)]/(4h²), where h is the step. The constants were kept for the 22,814 ordered sets of three atoms, the first in the primitive cell, that all lie within that range of one another. They should not depend on the order of the three, and averaging over the orders changed them by 1.23%. They should also sum to zero over any one atom, since moving the whole crystal costs nothing. The cut-off breaks that rule slightly, and restoring it changed them by 2.46%.

#### Widths

A mode decays into two others, or merges with one, at a rate given by the golden rule, and its width is that rate over 2π. The sum runs over a mesh of 336 wave vectors, of which 98 are distinct, with tetrahedra for the conservation of energy. Natural isotopes add a width that doesn't depend on temperature. Widths here are full widths in THz, and a lifetime is τ = 1/(2π × width). These are the optical modes at Γ. The rule fails for a mode that is wider than its frequency, and overstates the isotopes' width in a flat branch. No separate long-range electric term is added to the phonons, so the splitting of longitudinal from transverse optical modes is missing at Γ and rough near it.

| Mode | THz | Width at 100 K | 300 K | 600 K | From isotopes | Lifetime at 300 K (ps) |
| --- | --- | --- | --- | --- | --- | --- |
| 4 | 1.08 | 0.0027 | 0.0113 | 0.0239 | 0.0000 | 14.0 |
| 5 | 1.28 | 0.0025 | 0.0106 | 0.0225 | 0.0000 | 15.1 |
| 6 | 1.50 | 0.0023 | 0.0090 | 0.0189 | 0.0000 | 17.8 |
| 7 | 1.63 | 0.0040 | 0.0174 | 0.0371 | 0.0000 | 9.13 |
| 8 | 1.71 | 0.0041 | 0.0149 | 0.0306 | 0.0000 | 10.7 |
| 9 | 2.04 | 0.0113 | 0.0669 | 0.1465 | 0.0000 | 2.38 |
| 10 | 2.17 | 0.0054 | 0.0209 | 0.0437 | 0.0000 | 7.60 |
| 11 | 2.55 | 0.0049 | 0.0192 | 0.0404 | 0.0001 | 8.26 |
| 12 | 2.91 | 0.0499 | 0.1504 | 0.3021 | 0.0001 | 1.06 |
| 13 | 2.99 | 0.0166 | 0.0562 | 0.1156 | 0.0001 | 2.83 |
| 14 | 3.19 | 0.0193 | 0.0663 | 0.1362 | 0.0001 | 2.40 |
| 15 | 3.23 | 0.0094 | 0.0438 | 0.0945 | 0.0001 | 3.63 |
| 16 | 3.69 | 0.0084 | 0.0402 | 0.0875 | 0.0008 | 3.88 |
| 17 | 3.75 | 0.0198 | 0.0680 | 0.1398 | 0.0002 | 2.33 |
| 18 | 4.07 | 0.0309 | 0.1091 | 0.2259 | 0.0002 | 1.46 |
| 19 | 4.12 | 0.0141 | 0.0740 | 0.1630 | 0.0011 | 2.12 |
| 20 | 5.06 | 0.0169 | 0.0605 | 0.1262 | 0.0009 | 2.59 |
| 21 | 5.12 | 0.0120 | 0.0456 | 0.0973 | 0.0005 | 3.45 |
| 22 | 6.23 | 0.0209 | 0.0806 | 0.1714 | 0.0082 | 1.79 |
| 23 | 6.94 | 0.0292 | 0.1211 | 0.2587 | 0.0042 | 1.27 |
| 24 | 7.26 | 0.0629 | 0.2555 | 0.5370 | 0.0006 | 0.621 |
| 25 | 7.92 | 0.0688 | 0.2616 | 0.5462 | 0.0003 | 0.608 |
| 26 | 8.10 | 0.0741 | 0.2518 | 0.5180 | 0.0023 | 0.626 |
| 27 | 8.66 | 0.0967 | 0.3867 | 0.8470 | 0.0043 | 0.407 |
| 28 | 8.68 | 0.0649 | 0.2089 | 0.4277 | 0.0006 | 0.760 |
| 29 | 9.29 | 0.1642 | 0.5808 | 1.1907 | 0.0047 | 0.272 |
| 30 | 9.81 | 0.3734 | 1.0175 | 2.0175 | 0.0001 | 0.156 |
| 31 | 10.47 | 0.0927 | 0.2927 | 0.5977 | 0.0018 | 0.541 |
| 32 | 10.49 | 0.0996 | 0.3233 | 0.6636 | 0.0015 | 0.490 |
| 33 | 10.80 | 0.0672 | 0.2184 | 0.4483 | 0.0015 | 0.724 |
| 34 | 11.25 | 0.1420 | 0.3950 | 0.8083 | 0.0015 | 0.401 |
| 35 | 11.30 | 0.0772 | 0.2319 | 0.4732 | 0.0012 | 0.683 |
| 36 | 11.85 | 0.1498 | 0.3694 | 0.7254 | 0.0014 | 0.429 |
| 37 | 12.63 | 0.0928 | 0.2446 | 0.4850 | 0.0006 | 0.649 |
| 38 | 13.16 | 0.0789 | 0.2842 | 0.5907 | 0.0065 | 0.547 |
| 39 | 13.30 | 0.4511 | 1.1340 | 2.2163 | 0.0006 | 0.140 |
| 40 | 13.90 | 0.2520 | 0.5049 | 0.9581 | 0.0009 | 0.315 |
| 41 | 14.17 | 0.1744 | 0.4357 | 0.8639 | 0.0047 | 0.361 |
| 42 | 15.21 | 0.0657 | 0.1591 | 0.3093 | 0.0089 | 0.947 |
| 43 | 15.22 | 0.1140 | 0.2728 | 0.5351 | 0.0051 | 0.573 |
| 44 | 15.47 | 0.0522 | 0.1303 | 0.2561 | 0.0074 | 1.16 |
| 45 | 15.58 | 0.0994 | 0.2013 | 0.3821 | 0.0026 | 0.780 |
| 46 | 15.74 | 0.1080 | 0.2245 | 0.4304 | 0.0041 | 0.696 |
| 47 | 16.06 | 0.0351 | 0.0874 | 0.1715 | 0.0214 | 1.46 |
| 48 | 16.19 | 0.0971 | 0.2110 | 0.4062 | 0.0017 | 0.748 |
| 49 | 16.61 | 0.0435 | 0.1011 | 0.1980 | 0.0073 | 1.47 |
| 50 | 16.69 | 0.0669 | 0.1379 | 0.2606 | 0.0706 | 0.763 |
| 51 | 17.12 | 0.0349 | 0.0797 | 0.1554 | 0.0493 | 1.23 |
| 52 | 17.41 | 0.1180 | 0.2295 | 0.4284 | 0.0000 | 0.693 |
| 53 | 17.91 | 0.0558 | 0.1443 | 0.2866 | 0.1414 | 0.557 |
| 54 | 18.38 | 0.0768 | 0.1556 | 0.2943 | 0.0000 | 1.02 |
| 55 | 18.58 | 0.1318 | 0.2494 | 0.4633 | 0.0054 | 0.625 |
| 56 | 20.10 | 0.0354 | 0.0734 | 0.1391 | 0.0320 | 1.51 |
| 57 | 20.12 | 0.3007 | 0.5182 | 0.9390 | 0.0044 | 0.305 |
| 58 | 20.98 | 0.0903 | 0.1573 | 0.2841 | 0.0000 | 1.01 |
| 59 | 21.30 | 0.1373 | 0.2446 | 0.4440 | 0.0005 | 0.649 |
| 60 | 22.69 | 0.1528 | 0.2626 | 0.4708 | 0.0373 | 0.531 |

Over the whole mesh at 300 K, with the branches numbered by frequency and the means weighted by heat capacity:

| Branch | Mean THz | Heat capacity (kJ/(m³ K)) | Mean speed (km/s) | Mean width (THz) | Particle conductivity (mW/(m K)) |
| --- | --- | --- | --- | --- | --- |
| 1 | 1.14 | 54.4 | 0.616 | 0.0339 | 397.5 |
| 2 | 1.51 | 54.3 | 0.911 | 0.0308 | 534.9 |
| 3 | 1.71 | 54.2 | 0.754 | 0.0232 | 448.8 |
| 4 | 1.88 | 54.3 | 0.636 | 0.0291 | 274.3 |
| 5 | 2.05 | 54.2 | 0.819 | 0.0243 | 224.3 |
| 6 | 2.20 | 54.2 | 0.750 | 0.0219 | 218.8 |
| 7 | 2.65 | 53.9 | 1.122 | 0.0427 | 177.0 |
| 8 | 2.88 | 53.7 | 1.214 | 0.0421 | 154.4 |
| 9 | 3.02 | 53.7 | 1.211 | 0.0517 | 173.2 |
| 10 | 3.17 | 53.6 | 1.258 | 0.0505 | 154.0 |
| 11 | 3.45 | 53.3 | 1.193 | 0.0460 | 113.1 |
| 12 | 3.64 | 53.2 | 1.208 | 0.0524 | 105.9 |
| 13 | 3.88 | 53.0 | 1.361 | 0.0641 | 122.9 |
| 14 | 4.10 | 52.8 | 1.324 | 0.0758 | 109.3 |
| 15 | 4.36 | 52.5 | 1.280 | 0.0695 | 116.7 |
| 16 | 4.64 | 52.2 | 0.992 | 0.0650 | 78.8 |
| 17 | 4.91 | 52.0 | 1.456 | 0.0614 | 159.4 |
| 18 | 5.20 | 51.6 | 1.289 | 0.0733 | 112.5 |
| 19 | 5.46 | 51.3 | 1.634 | 0.0845 | 142.7 |
| 20 | 5.94 | 50.7 | 1.680 | 0.1014 | 131.6 |
| 21 | 6.22 | 50.4 | 1.337 | 0.0876 | 99.0 |
| 22 | 6.68 | 49.8 | 0.921 | 0.1082 | 47.4 |
| 23 | 6.98 | 49.4 | 1.077 | 0.1498 | 41.0 |
| 24 | 7.40 | 48.8 | 0.792 | 0.1413 | 18.7 |
| 25 | 7.92 | 48.0 | 0.802 | 0.2626 | 8.8 |
| 26 | 8.32 | 47.3 | 0.532 | 0.2800 | 4.2 |
| 27 | 8.81 | 46.5 | 0.663 | 0.4422 | 3.6 |
| 28 | 9.14 | 46.0 | 0.704 | 0.2820 | 6.0 |
| 29 | 9.51 | 45.3 | 0.653 | 0.3934 | 5.3 |
| 30 | 10.04 | 44.4 | 0.663 | 0.5438 | 4.0 |
| 31 | 10.37 | 43.7 | 0.554 | 0.2448 | 3.6 |
| 32 | 10.63 | 43.3 | 0.493 | 0.2985 | 2.4 |
| 33 | 10.94 | 42.7 | 0.599 | 0.3464 | 3.5 |
| 34 | 11.33 | 41.9 | 0.447 | 0.3352 | 1.7 |
| 35 | 11.53 | 41.5 | 0.575 | 0.3039 | 3.1 |
| 36 | 11.96 | 40.7 | 0.472 | 0.2714 | 3.2 |
| 37 | 12.43 | 39.8 | 0.740 | 0.2281 | 6.5 |
| 38 | 12.87 | 38.9 | 0.551 | 0.3466 | 2.3 |
| 39 | 13.29 | 38.1 | 0.545 | 0.3298 | 3.2 |
| 40 | 13.80 | 37.0 | 0.515 | 0.3048 | 2.7 |
| 41 | 14.31 | 36.0 | 0.864 | 0.3054 | 8.3 |
| 42 | 14.72 | 35.2 | 0.596 | 0.2141 | 4.6 |
| 43 | 14.95 | 34.7 | 0.462 | 0.1813 | 3.0 |
| 44 | 15.15 | 34.3 | 0.532 | 0.2223 | 3.5 |
| 45 | 15.35 | 33.9 | 0.434 | 0.2582 | 1.8 |
| 46 | 15.57 | 33.4 | 0.442 | 0.2093 | 3.0 |
| 47 | 15.87 | 32.9 | 0.413 | 0.1480 | 2.6 |
| 48 | 16.14 | 32.3 | 0.432 | 0.2150 | 3.1 |
| 49 | 16.42 | 31.7 | 0.396 | 0.2090 | 1.9 |
| 50 | 16.61 | 31.4 | 0.465 | 0.2407 | 2.0 |
| 51 | 16.87 | 30.8 | 0.367 | 0.2266 | 1.4 |
| 52 | 17.21 | 30.2 | 0.313 | 0.1738 | 1.2 |
| 53 | 17.81 | 29.0 | 0.295 | 0.3004 | 0.6 |
| 54 | 18.12 | 28.4 | 0.350 | 0.2611 | 1.0 |
| 55 | 18.72 | 27.2 | 0.601 | 0.1825 | 3.5 |
| 56 | 19.66 | 25.4 | 0.628 | 0.2739 | 2.7 |
| 57 | 20.30 | 24.3 | 0.570 | 0.1868 | 3.3 |
| 58 | 20.63 | 23.7 | 0.433 | 0.1859 | 1.5 |
| 59 | 21.53 | 22.1 | 0.286 | 0.2326 | 0.6 |
| 60 | 22.51 | 20.5 | 0.284 | 0.2257 | 0.5 |

The heat capacity comes to 2.54 MJ/(m³ K), and the last column to 4.27 W/(m K). The mean mode moves at 0.82 km/s and has a width of 0.17 THz, against a mean spacing between branches of 22.77/60 = 0.38 THz. Weighted by the particle conductivity, the median speed is 2.07 km/s, the median lifetime 8.3 ps and the median mean free path 14 nm.

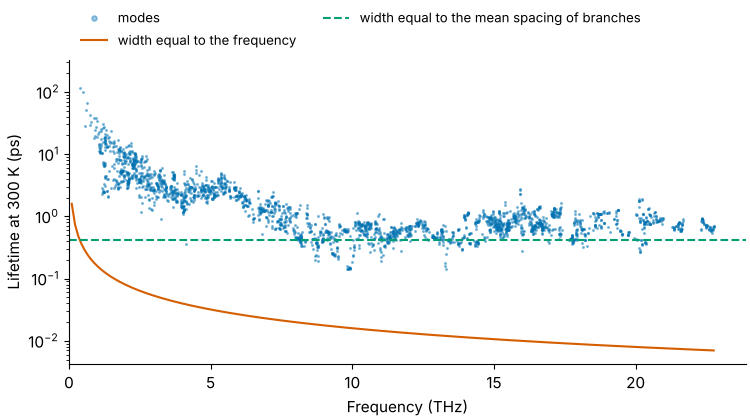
The lifetimes at 300 K of 2,500 modes of F3, picked at random from the mesh's distinct wave vectors. Modes below the dashed line overlap their neighbours, as do some above it where branches crowd. Below the solid line a mode would hardly oscillate, and none of those drawn lies there.

#### The conductivity

Conductivities are in W/(m K). x, y and z are the Cartesian axes in which the conventional cell's unit vectors are a = (−1.000, 0.000, 0.000), b = (0.000, 1.000, 0.000), c = (0.224, 0.000, −0.975).

| T (K) | xx | yy | zz | yz | xz | xy | Mean as particles | Mean between branches | Mean in total | Width ÷ frequency, capped at 100%, mean by heat capacity |
| --- | --- | --- | --- | --- | --- | --- | --- | --- | --- | --- |
| 50 | 14.883 | 61.620 | 11.204 | 0.000 | 1.203 | 0.000 | 29.227 | 0.009 | 29.236 | 0.2% |
| 100 | 6.144 | 32.192 | 4.401 | 0.000 | 0.486 | 0.000 | 14.199 | 0.046 | 14.245 | 0.5% |
| 150 | 3.846 | 21.046 | 2.705 | 0.000 | 0.299 | 0.000 | 9.095 | 0.104 | 9.199 | 0.9% |
| 200 | 2.828 | 15.520 | 1.987 | 0.000 | 0.218 | 0.000 | 6.615 | 0.163 | 6.778 | 1.3% |
| 300 | 1.921 | 10.285 | 1.373 | 0.000 | 0.145 | 0.000 | 4.271 | 0.256 | 4.526 | 1.9% |
| 400 | 1.513 | 7.808 | 1.109 | 0.000 | 0.113 | 0.000 | 3.159 | 0.318 | 3.477 | 2.6% |
| 500 | 1.283 | 6.364 | 0.966 | 0.000 | 0.094 | 0.000 | 2.510 | 0.361 | 2.871 | 3.2% |
| 600 | 1.136 | 5.416 | 0.876 | 0.000 | 0.082 | 0.000 | 2.084 | 0.392 | 2.476 | 3.8% |
| 750 | 0.994 | 4.476 | 0.793 | 0.000 | 0.069 | 0.000 | 1.662 | 0.425 | 2.088 | 4.8% |
| 900 | 0.904 | 3.852 | 0.741 | 0.000 | 0.061 | 0.000 | 1.383 | 0.449 | 1.832 | 5.7% |

At 300 K the principal values are 1.34, 1.96 and 10.3, and the terms between branches give 6% of the mean. From 300 to 600 K the mean goes as T to the power −0.87, where particles with a classical heat capacity would give −1. The value at 50 K hangs on few modes, and is the least sure.

With the heat capacity C, the mean conductivity gives the diffusivity κ/C, which sets how fast a change of temperature spreads, and the effusivity √(κC), which sets how much heat a surface takes up.

| T (K) | κ (W/(m K)) | C (MJ/(m³ K)) | Diffusivity (mm²/s) | Effusivity (W √s/(m² K)) |
| --- | --- | --- | --- | --- |
| 100 | 14.2 | 1.13 | 12.6 | 4020 |
| 300 | 4.53 | 2.54 | 1.78 | 3390 |
| 600 | 2.48 | 3.05 | 0.811 | 2750 |

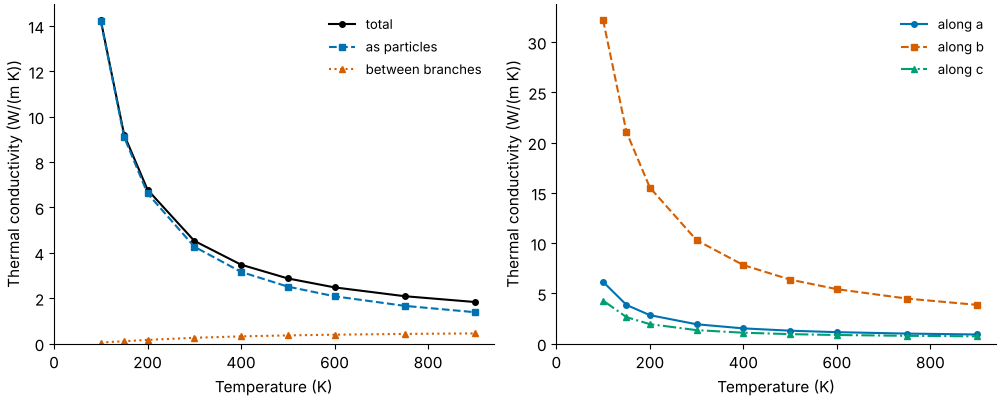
The lattice's thermal conductivity of F3, from the first run (on a mesh, with Lorentzian lines), as the mean over directions with its two parts (left), and in total along the conventional cell's axes (right).

#### Which phonons carry it

| Frequency (THz) | Particle conductivity at 300 K (mW/(m K)) |
| --- | --- |
| 0.00 to 1.14 | 824.6 |
| 1.14 to 2.28 | 1517.9 |
| 2.28 to 3.42 | 503.6 |
| 3.42 to 4.55 | 539.7 |
| 4.55 to 5.69 | 442.5 |
| 5.69 to 6.83 | 242.4 |
| 6.83 to 7.97 | 90.6 |
| 7.97 to 9.11 | 13.4 |
| 9.11 to 10.25 | 14.5 |
| 10.25 to 11.39 | 10.4 |
| 11.39 to 12.53 | 11.4 |
| 12.53 to 13.66 | 7.8 |
| 13.66 to 14.80 | 13.4 |
| 14.80 to 15.94 | 14.4 |
| 15.94 to 17.08 | 9.0 |
| 17.08 to 18.22 | 2.8 |
| 18.22 to 19.36 | 4.0 |
| 19.36 to 20.50 | 6.0 |
| 20.50 to 21.63 | 1.7 |
| 21.63 to 22.77 | 0.5 |

| Mean free path up to (nm) | Share of the particle conductivity |
| --- | --- |
| 0.48 | 0.9% |
| 0.96 | 2.6% |
| 1.9 | 4.4% |
| 3.9 | 11.8% |
| 7.7 | 32.8% |
| 15 | 52.2% |
| 31 | 66.0% |
| 62 | 83.0% |
| 124 | 90.5% |
| 247 | 98.3% |

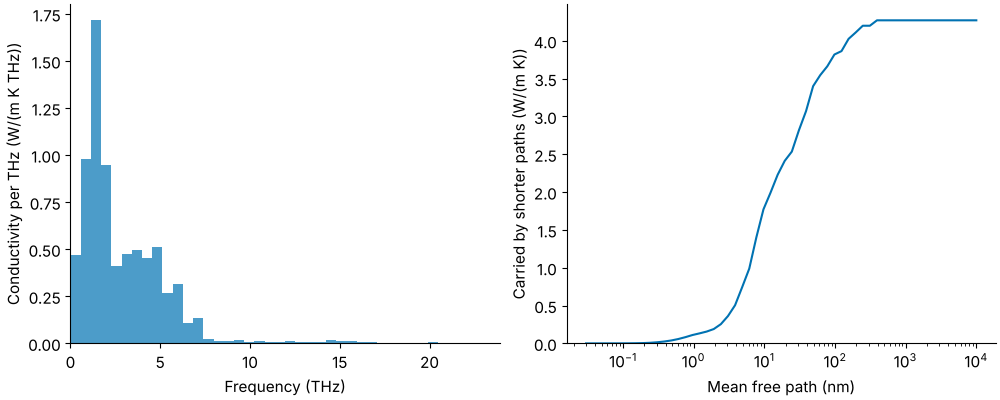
Which phonons of F3 carry the particle part of the conductivity at 300 K, by frequency (left) and accumulated over mean free path (right). Half of it comes from under 2.2 THz, and half from paths shorter than 14 nm.

Walls a distance L apart add a rate of about v/L to each mode. This is the mean conductivity with them, taking the terms between branches as unchanged, beside that of an isotopically pure crystal.

| T (K) | Large crystal | L = 10 nm | L = 30 nm | L = 100 nm | L = 1,000 nm | No isotopes |
| --- | --- | --- | --- | --- | --- | --- |
| 100 | 14.2 | 2.37 | 4.59 | 7.69 | 12.5 | 14.4 |
| 300 | 4.53 | 2.03 | 2.87 | 3.66 | 4.38 | 4.55 |
| 600 | 2.48 | 1.56 | 1.93 | 2.22 | 2.44 | 2.48 |

#### Convergence

At 300 K, as means over directions in W/(m K):

| Run | Wave vectors | Range of the constants (Å) | As particles | Between branches | Total |
| --- | --- | --- | --- | --- | --- |
| Main | 336 | 5.21 | 4.271 | 0.256 | 4.526 |
| Coarser mesh | 120 | 5.21 | 3.709 | 0.271 | 3.981 |
| Coarser mesh and shorter range | 120 | 4.27 | 3.670 | 0.273 | 3.943 |

The runs' differences give an error bar on the mean at 300 K. Where the finer mesh gives more, what a mesh misses is taken to go as its spacing.

| Source | Arithmetic | Change (W/(m K)) |
| --- | --- | --- |
| Mesh, carried on to an endless one | (4.526 − 3.981)/(∛(336/120) − 1) | 1.331 |
| Range of the constants | 3.943 − 3.981 | −0.038 |

The root of the sum of their squares is 1.332 W/(m K).

A finite mesh misses the longest sound waves, and relaxation times treat collisions that keep the crystal momentum as if they resisted the flow. Both tend to make the value too low, and leaving out four-phonon scattering and defects makes it too high.

### The polymorph's values

At 300 K the mean is 4.5 ± 1.3 W/(m K). That bar is the mean's alone, and covers the mesh and the range of the third-order constants, but those constants weren't tested against DFT for F3. It doesn't cover the harmonic supercell's size, four-phonon scattering, the shift of frequencies with temperature or defects, which may matter more.

At 300 K F3 conducts 1.92, 10.3 and 1.34 W/(m K) along its conventional axes a, b and c. Half of its particle part comes from mean free paths under 14 nm, and grains of 30 nm would bring the mean down to 2.87 W/(m K).

In F3 a coarser mesh changes the value at 300 K by −12%, so it isn't converged to better than that. This is the lattice's part alone. If it is a metal, as in the DFT that relaxed it, the electrons carry heat too and scatter the phonons, and both are left out. The potential has no spins, so magnetic order, its heat capacity and its coupling to the lattice are left out. For Pb in F3 43% of the rms force isn't harmonic at 600 K, so that element's motion is rough from there. No separate long-range electric term is added to the phonons, so the splitting of longitudinal from transverse optical modes is missing at Γ and rough near it. The values are for a perfect crystal, and assume that the phase survives at each temperature.

The mesh misses the longest sound waves, which its part of the bar doesn't cover. In other structures that left the conductivity too low as a rule, most of all when cold.

## Inelastic neutron scattering of polymorph F3

The phonons here are calculated in the learned interatomic potential that was used for the structure search.

A neutron that creates a phonon loses that phonon's energy, so the scattering at each momentum transfer Q maps the spectrum. For one mode of angular frequency ω and eigenvector e, the strength is |Σ b·exp(−Q·U·Q/2)·(Q·e)/√m|²·(n + 1)·ħ/(2ω). Σ runs over the primitive cell's N atoms, b is the natural element's coherent scattering length in pymatgen's table, U the atom's mean square displacement, m its mass and n the mode's occupation. The dynamical matrix is taken at Q with the atoms' positions in its phases, so e already holds the phase factor through which the atoms interfere. S(Q, E) is the sum of the strengths in an energy bin, averaged over the directions of Q, and divided by N and by the bin's width. Modes under 0.1 THz are left out.

Polymorph F3's values are those of ordering F3-1 (Cm, 20 atoms) alone. It stands for 100% of the weight at 300 K, which is its own and that of any other orderings that weren't calculated and are assigned to it. It is periodic, so disorder among the sites isn't included.

### Polymorph F3

The phonons are the learned potential's, from a supercell of 3260 atoms. In each of 40 shells of Q, 0.25 1/Å thick, 100 vectors were drawn at random. The table gives S(Q, E) in thousandths of fm² per meV and atom, averaged over ranges of Q in 1/Å. Empty rows are skipped. Below the optical modes the scattering comes from few of the vectors, and is the least sure. Warming fills the low modes, but its thermal factor also weakens every one-phonon line, so the warm spectrum can lie under the cold one at high energies.

| Energy (meV) | 20 K, Q 0 to 2 | 20 K, Q 2 to 4 | 20 K, Q 4 to 6 | 20 K, Q 6 to 8 | 20 K, Q 8 to 10 | 300 K, Q 2 to 10 |
| --- | --- | --- | --- | --- | --- | --- |
| 0.0 to 2.4 | 0.1 | 3.6 | 7.1 | 13.4 | 76.1 | 212.7 |
| 2.4 to 4.9 | 0.8 | 16.4 | 37.6 | 91.9 | 98.7 | 289.6 |
| 4.9 to 7.3 | 1.9 | 27.6 | 61.3 | 126.7 | 185.3 | 332.0 |
| 7.3 to 9.8 | 2.8 | 30.8 | 78.2 | 154.9 | 227.3 | 314.5 |
| 9.8 to 12.2 | 1.6 | 16.7 | 40.6 | 87.6 | 116.4 | 144.6 |
| 12.2 to 14.7 | 1.5 | 15.8 | 38.8 | 80.2 | 119.4 | 124.6 |
| 14.7 to 17.1 | 1.6 | 17.0 | 42.7 | 86.3 | 124.2 | 119.2 |
| 17.1 to 19.6 | 1.0 | 11.2 | 28.1 | 61.6 | 88.0 | 76.9 |
| 19.6 to 22.0 | 1.3 | 10.5 | 26.7 | 58.3 | 83.7 | 67.5 |
| 22.0 to 24.5 | 0.9 | 8.5 | 20.9 | 43.4 | 60.3 | 47.0 |
| 24.5 to 26.9 | 1.1 | 7.6 | 20.0 | 38.5 | 55.2 | 39.8 |
| 26.9 to 29.4 | 1.0 | 6.8 | 17.6 | 33.4 | 53.1 | 34.3 |
| 29.4 to 31.8 | 1.1 | 9.8 | 25.5 | 48.0 | 71.2 | 45.2 |
| 31.8 to 34.3 | 0.9 | 9.0 | 21.9 | 43.1 | 59.9 | 37.0 |
| 34.3 to 36.7 | 0.8 | 8.2 | 22.4 | 38.0 | 60.4 | 34.3 |
| 36.7 to 39.2 | 0.9 | 11.0 | 28.0 | 51.4 | 76.1 | 43.5 |
| 39.2 to 41.6 | 0.7 | 6.0 | 17.3 | 28.6 | 45.6 | 24.7 |
| 41.6 to 44.1 | 1.5 | 12.3 | 31.3 | 58.8 | 86.4 | 46.7 |
| 44.1 to 46.5 | 1.2 | 8.2 | 21.6 | 40.0 | 55.4 | 30.3 |
| 46.5 to 49.0 | 1.5 | 10.5 | 26.8 | 48.3 | 72.1 | 37.4 |
| 49.0 to 51.4 | 1.0 | 7.1 | 19.3 | 34.4 | 49.9 | 25.9 |
| 51.4 to 53.9 | 1.2 | 6.8 | 16.0 | 28.1 | 45.6 | 22.2 |
| 53.9 to 56.3 | 0.9 | 6.8 | 16.7 | 31.5 | 45.6 | 23.3 |
| 56.3 to 58.8 | 0.9 | 5.0 | 13.7 | 22.3 | 37.4 | 18.1 |
| 58.8 to 61.2 | 0.9 | 5.4 | 14.9 | 27.0 | 43.2 | 20.9 |
| 61.2 to 63.6 | 2.0 | 12.3 | 33.5 | 56.3 | 89.3 | 43.9 |
| 63.6 to 66.1 | 1.5 | 9.2 | 23.2 | 39.6 | 64.0 | 31.1 |
| 66.1 to 68.5 | 1.6 | 9.2 | 24.1 | 43.6 | 67.8 | 33.2 |
| 68.5 to 71.0 | 1.5 | 7.7 | 21.4 | 37.7 | 56.9 | 27.6 |
| 71.0 to 73.4 | 0.5 | 3.2 | 9.2 | 15.8 | 24.4 | 11.9 |
| 73.4 to 75.9 | 1.0 | 6.0 | 15.9 | 26.7 | 43.4 | 20.9 |
| 75.9 to 78.3 | 0.5 | 3.3 | 8.5 | 14.8 | 21.8 | 10.9 |
| 78.3 to 80.8 | 0.4 | 1.8 | 4.7 | 8.4 | 16.0 | 6.8 |
| 80.8 to 83.2 | 0.4 | 1.9 | 5.0 | 9.6 | 13.5 | 6.6 |
| 83.2 to 85.7 | 0.8 | 4.6 | 13.0 | 23.0 | 37.7 | 17.4 |
| 85.7 to 88.1 | 0.2 | 1.2 | 2.9 | 6.8 | 8.5 | 4.4 |
| 88.1 to 90.6 | 0.5 | 2.7 | 7.4 | 13.4 | 21.5 | 10.0 |
| 90.6 to 93.0 | 0.4 | 1.5 | 3.8 | 6.1 | 11.5 | 5.0 |
| 93.0 to 95.5 | 0.3 | 1.5 | 3.8 | 7.0 | 9.4 | 4.8 |

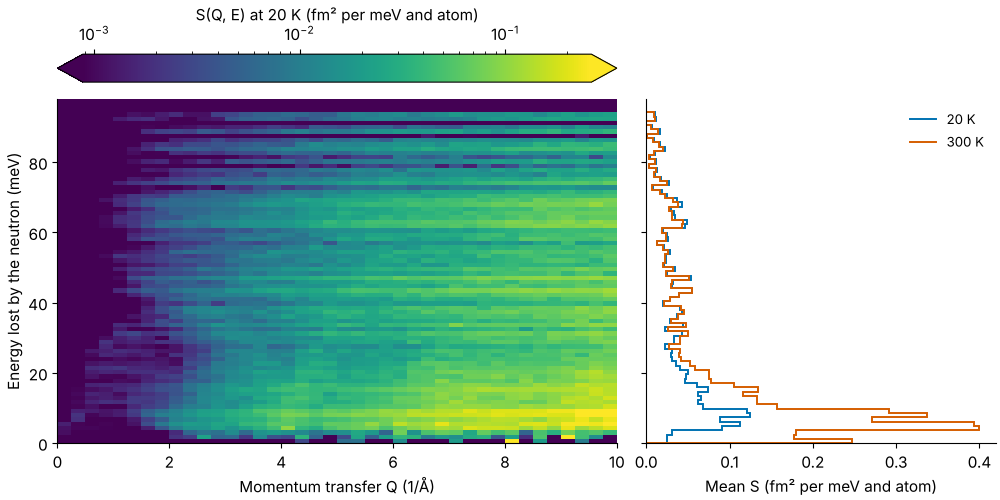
The coherent one-phonon scattering by a powder of F3 at 20 K (left, on a logarithmic scale), and its mean over Q from 2 to 10 1/Å at two temperatures (right). The speckle comes from sampling 100 vectors in each shell of Q.

These are the peaks of the mean spectrum at 20 K. A peak is a bin, 1.22 meV wide, that stands over three combined standard errors above the dip between it and any higher one. The search starts after the first bin that lies wholly above 0.1 THz, and at most the ten highest are listed.

| Energy (meV) | THz | S (fm² per meV and atom) | Standard error of S over ten batches of directions |
| --- | --- | --- | --- |
| 5.5 | 1.33 | 0.1124 | ±0.0028 |
| 8.0 | 1.92 | 0.1250 | ±0.0029 |
| 15.3 | 3.70 | 0.0741 | ±0.0016 |
| 31.2 | 7.55 | 0.0434 | ±0.0010 |
| 33.7 | 8.14 | 0.0440 | ±0.0012 |
| 37.3 | 9.03 | 0.0426 | ±0.0006 |
| 43.5 | 10.51 | 0.0554 | ±0.0009 |
| 47.1 | 11.39 | 0.0537 | ±0.0007 |
| 63.0 | 15.24 | 0.0487 | ±0.0010 |
| 67.9 | 16.43 | 0.0426 | ±0.0011 |

### Limits

As a test, six supercells were drawn from the harmonic phonons' own distribution of displacements, with zero-point motion. This is the rms force that the harmonic constants miss in them, as a share of the whole, at the first of 100, 300 and 600 K where it passes 40%. The test's supercell is smaller than the phonons', and has harmonic constants of its own. A large share need not shift an element's mean frequency much.

| T (K) | All atoms of F3 | O | Ga | Ir | Pb |
| --- | --- | --- | --- | --- | --- |
| 600 | 29% | 29% | 32% | 22% | 43% |

The bars cover the sampling alone. Incoherent scattering, absorption, scattering by several phonons and the modes' widths are left out, as is which Q and E an instrument can reach. For Pb in F3 43% of the rms force isn't harmonic at 600 K, so that element's motion is rough from there. No separate long-range electric term is added to the phonons, so the splitting of longitudinal from transverse optical modes is missing at Γ and rough near it. Neutrons are strongly absorbed by natural Ir, and that absorption is left out. The potential has no spins, and magnetic scattering is left out.

## Powder patterns and thermal motion of polymorph F3

DFT here is VASP in r²SCAN+rVV10.

The phonons here are calculated in the learned interatomic potential that was used for the structure search.

A powder pattern is how a laboratory would recognise the phase. The lines' places follow from the cell by Bragg's law, λ = 2d sin θ, and their strengths from the structure factor F = Σ f·exp(−2π² g·U·g)·exp(2πi g·r), summed over the atoms. Here g is the reciprocal vector of length 1/d, r an atom's place, U its tensor of mean square displacements, and f its scattering strength. For X-rays f starts at the atomic number and falls with sin θ/λ, and for neutrons it's a fixed length, which doesn't grow with the atomic number. Both come from standard tables for neutral, natural atoms. The wavelength is set to λ = 1.5406 Å (copper Kα₁) throughout.

Polymorph F3's values are those of ordering F3-1 (Cm, 20 atoms) alone. It stands for 100% of the weight at 300 K, which is its own and that of any other orderings that weren't calculated and are assigned to it. It is periodic, so disorder among the sites isn't included.

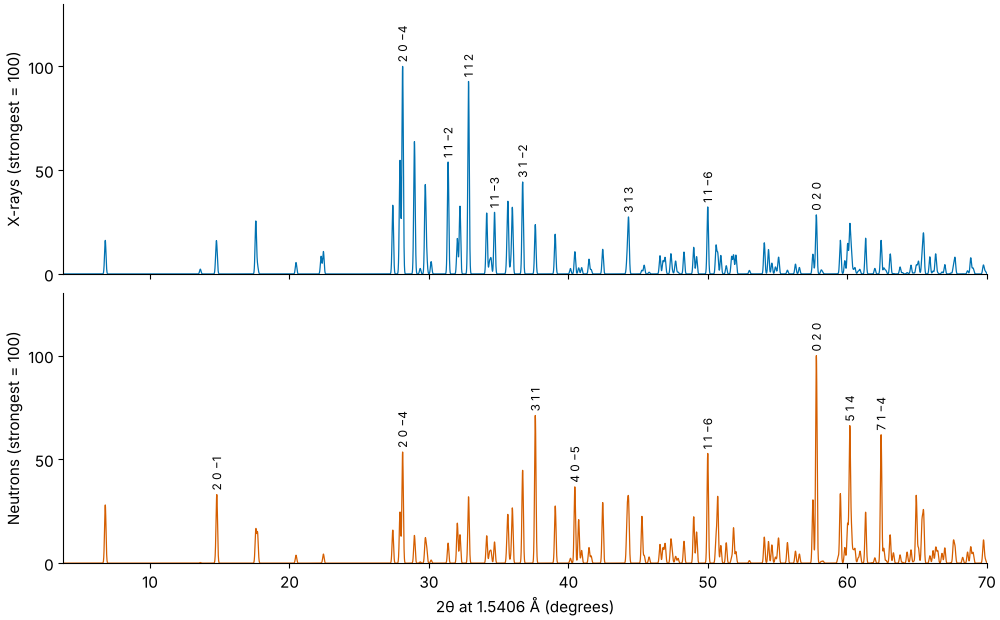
The calculated powder pattern of F3, for X-rays (top) and neutrons (bottom). Lines are given a full width of 0.12°, and some strong peaks are labelled, in the conventional cell of F3, by the reflection that adds the most at their top.

### Polymorph F3

DFT's static cell, in Cm, has a = 12.294, b = 3.181 and c = 13.295 Å, with α = 90.0°, β = 102.9° and γ = 90.0°. The thermal strain comes from the learned potential's phonons in twelve strained cells. To first order it is the elastic compliance times Σ E·γ/V, where E is a mode's energy with its zero-point part, γ its Grüneisen tensor and V the volume. At 300 K that gives 0.22%, 0.25% and 0.38% along a, b and c. The cell then has a = 12.321, b = 3.189 and c = 13.345 Å, with α = 90.0°, β = 102.9° and γ = 90.0°, which is 0.8% larger in volume. The fractional coordinates are left as DFT's.

#### Thermal motion

An atom of mass m has U = Σ E·e·e*/(m·ω²), averaged over the mesh's wave vectors and summed over the branches, where E is a mode's energy with its zero-point part and e the atom's part of its eigenvector. These come from the learned potential's harmonic phonons, on a mesh of 20×10×4. A finite mesh misses a little of the longest waves' motion. At 300 K the distinct sites have the following, in Å², with B = 8π²U for the mean.

| Element and Wyckoff letter | x | y | z | Least U | Middle | Greatest | Mean U | B |
| --- | --- | --- | --- | --- | --- | --- | --- | --- |
| O a | 0.4599 | 0.5000 | 0.6546 | 0.0059 | 0.0071 | 0.0090 | 0.0073 | 0.58 |
| O a | 0.2821 | 0.5000 | 0.9185 | 0.0054 | 0.0076 | 0.0091 | 0.0074 | 0.58 |
| O a | 0.0985 | 0.0000 | 0.9875 | 0.0041 | 0.0045 | 0.0059 | 0.0048 | 0.38 |
| O a | 0.2811 | 0.5000 | 0.1344 | 0.0040 | 0.0045 | 0.0093 | 0.0059 | 0.47 |
| O a | 0.4540 | 0.0000 | 0.2469 | 0.0042 | 0.0043 | 0.0070 | 0.0052 | 0.41 |
| O a | 0.2746 | 0.0000 | 0.5398 | 0.0048 | 0.0072 | 0.0103 | 0.0074 | 0.59 |
| O a | 0.2837 | 0.5000 | 0.7074 | 0.0060 | 0.0063 | 0.0076 | 0.0067 | 0.53 |
| O a | 0.4523 | 0.0000 | 0.8326 | 0.0043 | 0.0049 | 0.0091 | 0.0061 | 0.48 |
| O a | 0.4455 | 0.0000 | 0.0277 | 0.0040 | 0.0050 | 0.0079 | 0.0057 | 0.45 |
| O a | 0.1102 | 0.0000 | 0.1785 | 0.0036 | 0.0040 | 0.0083 | 0.0053 | 0.42 |
| O a | 0.1414 | 0.5000 | 0.3669 | 0.0046 | 0.0048 | 0.0071 | 0.0055 | 0.43 |
| O a | 0.4788 | 0.5000 | 0.4242 | 0.0055 | 0.0075 | 0.0104 | 0.0078 | 0.61 |
| Ga a | 0.3525 | 0.0000 | 0.1178 | 0.0037 | 0.0042 | 0.0052 | 0.0043 | 0.34 |
| Ga a | 0.4334 | 0.5000 | 0.9166 | 0.0043 | 0.0046 | 0.0061 | 0.0050 | 0.40 |
| Ir a | 0.3743 | 0.0000 | 0.6810 | 0.0029 | 0.0036 | 0.0055 | 0.0040 | 0.32 |
| Ir a | 0.0500 | 0.0000 | 0.3038 | 0.0024 | 0.0029 | 0.0036 | 0.0030 | 0.23 |
| Ir a | 0.1101 | 0.5000 | 0.0865 | 0.0022 | 0.0028 | 0.0029 | 0.0027 | 0.21 |
| Pb a | 0.1721 | 0.0000 | 0.8315 | 0.0061 | 0.0062 | 0.0087 | 0.0070 | 0.55 |
| Pb a | 0.1309 | 0.5000 | 0.5471 | 0.0063 | 0.0076 | 0.0130 | 0.0090 | 0.71 |
| Pb a | 0.3309 | 0.0000 | 0.3839 | 0.0074 | 0.0077 | 0.0127 | 0.0093 | 0.73 |

| T (K) | Mean U of O | Mean U of Ga | Mean U of Ir | Mean U of Pb |
| --- | --- | --- | --- | --- |
| 0 | 0.0028 | 0.0013 | 0.0006 | 0.0012 |
| 100 | 0.0035 | 0.0020 | 0.0012 | 0.0030 |
| 200 | 0.0047 | 0.0033 | 0.0022 | 0.0057 |
| 300 | 0.0063 | 0.0047 | 0.0032 | 0.0084 |
| 400 | 0.0079 | 0.0061 | 0.0042 | 0.0112 |
| 600 | 0.0114 | 0.0091 | 0.0063 | 0.0167 |
| 900 | 0.0167 | 0.0135 | 0.0094 | 0.0251 |

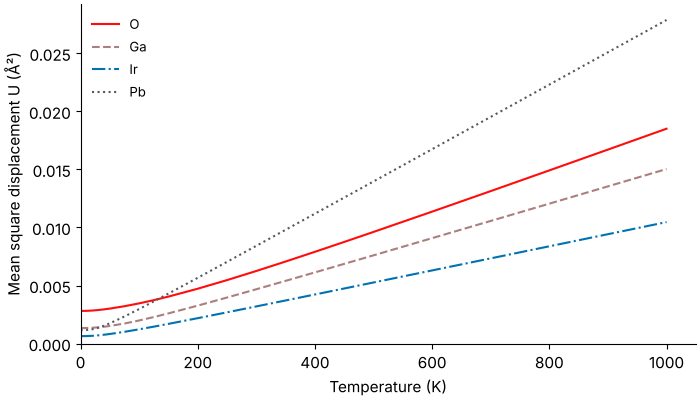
The harmonic mean square displacement along one direction in F3, averaged over directions and over each element's atoms. What remains at 0 K is zero-point motion.

#### The strongest X-ray line, worked through

For 2 0 −4, d = 3.1717 Å, so 2θ = 28.11° and sin θ/λ = 0.1576 per Å. Each element's sum is over its atoms in the calculated cell of 20, and holds their phases and thermal factors.

| Element | f (electrons) | Sum, real part | Imaginary part |
| --- | --- | --- | --- |
| O | 6.34 | 0.110 | −0.754 |
| Ga | 26.48 | 0.405 | 1.926 |
| Ir | 68.50 | 2.424 | −1.210 |
| Pb | 73.00 | 2.547 | 1.249 |

Adding f times each sum gives |F| = 367.4 electrons. The line's strength is |F|² times the number of equivalent reflections, 2, times the Lorentz and polarisation factor (1 + cos²2θ)/(sin²θ·cos θ) = 31.1. Neutrons have the same form without the factor 1 + cos²2θ.

#### Lines

From 2θ = 3.1° to 70°, 137 distinct reflections reach 1% of the strongest for X-rays or for neutrons. Reflections that overlap are listed apart.

| h k l | d (Å) | 2θ (°) | Equivalents | X-ray F (electrons) | X-ray strength (strongest = 100) | Neutron F (fm) | Neutron strength (strongest = 100) |
| --- | --- | --- | --- | --- | --- | --- | --- |
| 0 0 1 | 13.0067 | 6.79 | 2 | 34.6 | 16.2 | 9.7 | 28.3 |
| 0 0 2 | 6.5034 | 13.60 | 2 | 26.4 | 2.3 | 2.0 | 0.3 |
| 2 0 0 | 6.0045 | 14.74 | 2 | 61.0 | 10.5 | 8.2 | 4.4 |
| 2 0 −1 | 5.9846 | 14.79 | 2 | 51.6 | 7.5 | 21.7 | 30.4 |
| 2 0 1 | 5.0396 | 17.58 | 2 | 113.4 | 25.3 | 18.7 | 16.0 |
| 2 0 −2 | 5.0045 | 17.71 | 2 | 44.0 | 3.8 | 17.8 | 14.4 |
| 0 0 3 | 4.3356 | 20.47 | 2 | 61.8 | 5.5 | 10.6 | 3.8 |
| 2 0 2 | 3.9894 | 22.27 | 2 | 83.8 | 8.5 | 2.1 | 0.1 |
| 2 0 −3 | 3.9604 | 22.43 | 2 | 95.2 | 10.8 | 12.4 | 4.4 |
| 0 0 4 | 3.2517 | 27.41 | 2 | 205.8 | 33.1 | 28.7 | 16.1 |
| 2 0 3 | 3.1925 | 27.92 | 2 | 269.6 | 54.6 | 36.3 | 24.8 |
| 2 0 −4 | 3.1717 | 28.11 | 2 | 367.4 | 100.0 | 53.9 | 54.0 |
| 1 1 0 | 3.0821 | 28.95 | 4 | 127.0 | 22.4 | 12.7 | 5.7 |
| 4 0 −1 | 3.0801 | 28.97 | 2 | 246.6 | 42.3 | 21.4 | 8.0 |
| 1 1 −1 | 3.0384 | 29.37 | 4 | 44.3 | 2.6 | 4.2 | 0.6 |
| 4 0 0 | 3.0022 | 29.73 | 2 | 252.4 | 41.9 | 26.0 | 11.3 |
| 4 0 −2 | 2.9923 | 29.84 | 2 | 113.7 | 8.4 | 20.4 | 6.9 |
| 1 1 1 | 2.9611 | 30.16 | 4 | 68.3 | 5.9 | 6.8 | 1.5 |
| 1 1 −2 | 2.8491 | 31.37 | 4 | 214.6 | 54.0 | 18.0 | 9.7 |
| 4 0 1 | 2.7917 | 32.03 | 2 | 174.6 | 17.1 | 36.6 | 19.4 |
| 4 0 −3 | 2.7758 | 32.22 | 2 | 243.1 | 32.7 | 31.0 | 13.8 |
| 1 1 2 | 2.7253 | 32.84 | 4 | 295.7 | 92.8 | 34.1 | 32.3 |
| 2 0 4 | 2.6242 | 34.14 | 2 | 245.3 | 29.4 | 32.1 | 13.3 |
| 2 0 −5 | 2.6092 | 34.34 | 2 | 108.5 | 5.7 | 19.9 | 5.1 |
| 0 0 5 | 2.6013 | 34.45 | 2 | 122.2 | 7.1 | 21.0 | 5.6 |
| 1 1 −3 | 2.5830 | 34.70 | 4 | 177.6 | 29.7 | 20.3 | 10.3 |
| 4 0 2 | 2.5198 | 35.60 | 2 | 141.2 | 8.9 | 26.1 | 8.1 |
| 3 1 −1 | 2.5152 | 35.67 | 4 | 186.7 | 30.9 | 28.8 | 19.7 |
| 4 0 −4 | 2.5022 | 35.86 | 2 | 99.3 | 4.3 | 14.0 | 2.3 |
| 3 1 0 | 2.4942 | 35.98 | 4 | 191.4 | 31.9 | 33.8 | 26.7 |
| 1 1 3 | 2.4466 | 36.70 | 4 | 90.5 | 6.8 | 21.8 | 10.7 |
| 3 1 −2 | 2.4455 | 36.72 | 4 | 213.4 | 37.9 | 39.3 | 34.9 |
| 3 1 1 | 2.3888 | 37.62 | 4 | 173.6 | 23.8 | 57.7 | 71.7 |
| 3 1 −3 | 2.3052 | 39.04 | 4 | 138.3 | 13.9 | 24.6 | 12.2 |
| 1 1 −4 | 2.3039 | 39.07 | 4 | 88.5 | 5.7 | 28.4 | 16.3 |
| 4 0 3 | 2.2445 | 40.14 | 2 | 87.6 | 2.6 | 15.6 | 2.3 |
| 4 0 −5 | 2.2279 | 40.45 | 2 | 88.7 | 2.6 | 52.1 | 25.7 |
| 3 1 2 | 2.2274 | 40.47 | 4 | 110.0 | 8.1 | 24.8 | 11.6 |
| 2 0 5 | 2.2133 | 40.73 | 2 | 94.2 | 2.9 | 47.5 | 21.1 |
| 2 0 −6 | 2.2023 | 40.95 | 2 | 96.6 | 3.0 | 25.8 | 6.2 |
| 1 1 4 | 2.1754 | 41.48 | 4 | 105.7 | 7.1 | 20.4 | 7.6 |
| 0 0 6 | 2.1678 | 41.63 | 2 | 82.1 | 2.1 | 19.6 | 3.5 |
| 3 1 −4 | 2.1273 | 42.46 | 4 | 140.4 | 11.9 | 41.2 | 29.5 |
| 6 0 −1 | 2.0483 | 44.18 | 2 | 76.2 | 1.6 | 27.0 | 5.9 |
| 1 1 −5 | 2.0466 | 44.22 | 4 | 93.9 | 4.8 | 32.2 | 16.7 |
| 6 0 −2 | 2.0459 | 44.24 | 2 | 103.9 | 3.0 | 17.5 | 2.5 |
| 3 1 3 | 2.0425 | 44.31 | 4 | 215.5 | 25.4 | 41.3 | 27.5 |
| 6 0 0 | 2.0015 | 45.27 | 2 | 82.6 | 1.8 | 54.1 | 22.7 |
| 6 0 −3 | 1.9949 | 45.43 | 2 | 79.2 | 1.6 | 5.8 | 0.3 |
| 4 0 4 | 1.9947 | 45.43 | 2 | 100.3 | 2.6 | 21.0 | 3.4 |
| 4 0 −6 | 1.9802 | 45.79 | 2 | 57.4 | 0.8 | 19.9 | 3.0 |
| 5 1 −1 | 1.9489 | 46.56 | 4 | 133.9 | 8.8 | 24.8 | 9.1 |
| 3 1 −5 | 1.9405 | 46.78 | 4 | 110.7 | 5.9 | 22.0 | 7.1 |
| 5 1 −2 | 1.9364 | 46.88 | 4 | 82.5 | 3.3 | 15.1 | 3.3 |
| 1 1 5 | 1.9340 | 46.94 | 4 | 111.9 | 6.0 | 23.0 | 7.7 |
| 5 1 0 | 1.9185 | 47.35 | 4 | 142.1 | 9.5 | 27.5 | 10.9 |
| 6 0 1 | 1.9149 | 47.44 | 2 | 77.7 | 1.4 | 25.1 | 4.5 |
| 2 0 6 | 1.9073 | 47.64 | 2 | 85.5 | 1.7 | 8.9 | 0.6 |
| 6 0 −4 | 1.9052 | 47.70 | 2 | 149.7 | 5.2 | 20.4 | 3.0 |
| 2 0 −7 | 1.8990 | 47.86 | 2 | 62.4 | 0.9 | 18.1 | 2.3 |
| 5 1 −3 | 1.8833 | 48.29 | 4 | 153.0 | 10.6 | 27.6 | 10.6 |
| 0 0 7 | 1.8581 | 48.98 | 2 | 240.1 | 12.6 | 53.4 | 19.3 |
| 3 1 4 | 1.8580 | 48.99 | 4 | 24.8 | 0.3 | 15.3 | 3.2 |
| 5 1 1 | 1.8508 | 49.19 | 4 | 139.0 | 8.3 | 33.5 | 15.1 |
| 1 1 −6 | 1.8230 | 49.99 | 4 | 278.5 | 32.3 | 63.7 | 53.3 |
| 6 0 2 | 1.8030 | 50.59 | 2 | 257.0 | 13.4 | 44.1 | 12.5 |
| 5 1 −4 | 1.7989 | 50.71 | 4 | 154.7 | 9.6 | 49.7 | 31.7 |
| 6 0 −5 | 1.7917 | 50.93 | 2 | 211.4 | 8.9 | 36.7 | 8.6 |
| 4 0 5 | 1.7790 | 51.32 | 2 | 142.2 | 4.0 | 39.7 | 9.9 |
| 4 0 −7 | 1.7666 | 51.70 | 2 | 206.9 | 8.3 | 20.7 | 2.6 |
| 3 1 −6 | 1.7622 | 51.84 | 4 | 153.3 | 9.0 | 37.2 | 17.1 |
| 5 1 2 | 1.7569 | 52.01 | 4 | 154.3 | 9.1 | 21.3 | 5.6 |
| 1 1 6 | 1.7271 | 52.98 | 4 | 68.1 | 1.7 | 10.2 | 1.2 |
| 5 1 −5 | 1.6954 | 54.05 | 4 | 207.5 | 15.0 | 33.1 | 12.6 |
| 3 1 5 | 1.6868 | 54.34 | 4 | 184.6 | 11.7 | 30.3 | 10.5 |
| 6 0 3 | 1.6799 | 54.59 | 2 | 175.0 | 5.2 | 39.4 | 8.8 |
| 2 0 7 | 1.6726 | 54.84 | 2 | 141.3 | 3.4 | 22.7 | 2.9 |
| 6 0 −6 | 1.6682 | 55.00 | 2 | 85.7 | 1.2 | 26.9 | 4.1 |
| 2 0 −8 | 1.6661 | 55.08 | 2 | 213.6 | 7.6 | 43.4 | 10.5 |
| 5 1 3 | 1.6488 | 55.70 | 4 | 74.3 | 1.8 | 30.1 | 10.0 |
| 1 1 −7 | 1.6333 | 56.28 | 4 | 122.0 | 4.7 | 23.2 | 5.8 |
| 0 0 8 | 1.6258 | 56.56 | 2 | 140.8 | 3.1 | 28.7 | 4.4 |
| 3 1 −7 | 1.6007 | 57.53 | 4 | 177.2 | 9.5 | 54.2 | 30.7 |
| 4 0 6 | 1.5963 | 57.71 | 2 | 149.9 | 3.4 | 21.6 | 2.4 |
| 0 2 0 | 1.5944 | 57.78 | 2 | 426.0 | 27.2 | 138.7 | 100.0 |
| 4 0 −8 | 1.5858 | 58.12 | 2 | 106.6 | 1.7 | 12.2 | 0.8 |
| 6 0 4 | 1.5562 | 59.34 | 2 | 30.9 | 0.1 | 25.0 | 3.1 |
| 1 1 7 | 1.5524 | 59.50 | 4 | 240.4 | 16.2 | 58.3 | 33.8 |
| 6 0 −7 | 1.5448 | 59.82 | 2 | 214.8 | 6.4 | 39.2 | 7.6 |
| 2 2 −1 | 1.5407 | 60.00 | 4 | 35.3 | 0.3 | 21.3 | 4.4 |
| 8 0 −2 | 1.5401 | 60.02 | 2 | 276.8 | 10.5 | 49.0 | 11.8 |
| 7 1 −2 | 1.5400 | 60.03 | 4 | 106.5 | 3.1 | 15.9 | 2.5 |
| 5 1 4 | 1.5366 | 60.17 | 4 | 260.7 | 18.6 | 80.0 | 62.5 |
| 7 1 −1 | 1.5358 | 60.21 | 4 | 145.5 | 5.8 | 20.2 | 4.0 |
| 3 1 6 | 1.5338 | 60.29 | 4 | 192.0 | 10.0 | 39.2 | 15.0 |
| 8 0 −1 | 1.5307 | 60.43 | 2 | 111.8 | 1.7 | 34.3 | 5.7 |
| 8 0 −3 | 1.5281 | 60.54 | 2 | 148.1 | 3.0 | 37.3 | 6.7 |
| 7 1 −3 | 1.5229 | 60.77 | 4 | 67.4 | 1.2 | 15.6 | 2.3 |
| 2 2 1 | 1.5202 | 60.89 | 4 | 86.2 | 2.0 | 18.5 | 3.3 |
| 2 2 −2 | 1.5192 | 60.93 | 4 | 30.8 | 0.3 | 17.7 | 3.0 |
| 7 1 0 | 1.5108 | 61.31 | 4 | 256.2 | 17.2 | 51.0 | 24.8 |
| 0 2 3 | 1.4964 | 61.96 | 4 | 47.1 | 0.6 | 10.4 | 1.0 |
| 8 0 −4 | 1.4961 | 61.98 | 2 | 128.4 | 2.1 | 18.5 | 1.6 |
| 2 0 8 | 1.4877 | 62.37 | 2 | 82.3 | 0.9 | 15.1 | 1.1 |
| 7 1 −4 | 1.4866 | 62.42 | 4 | 249.1 | 15.6 | 81.7 | 61.7 |
| 2 0 −9 | 1.4825 | 62.61 | 2 | 146.4 | 2.7 | 39.5 | 7.2 |
| 2 2 2 | 1.4806 | 62.70 | 4 | 65.1 | 1.1 | 2.0 | 0.0 |
| 2 2 −3 | 1.4791 | 62.77 | 4 | 72.3 | 1.3 | 12.0 | 1.3 |
| 1 1 −8 | 1.4733 | 63.04 | 4 | 41.0 | 0.4 | 22.9 | 4.8 |
| 5 1 −7 | 1.4726 | 63.08 | 4 | 194.5 | 9.3 | 32.6 | 9.7 |
| 7 1 1 | 1.4680 | 63.30 | 4 | 31.0 | 0.2 | 23.6 | 5.0 |
| 3 1 −8 | 1.4581 | 63.78 | 4 | 118.4 | 3.4 | 21.2 | 4.0 |
| 8 0 −5 | 1.4479 | 64.29 | 2 | 72.6 | 0.6 | 34.8 | 5.4 |
| 4 0 7 | 1.4422 | 64.57 | 2 | 189.5 | 4.2 | 38.3 | 6.5 |
| 7 1 −5 | 1.4349 | 64.94 | 4 | 121.8 | 3.4 | 60.2 | 31.6 |
| 4 0 −9 | 1.4334 | 65.01 | 2 | 135.2 | 2.1 | 28.8 | 3.6 |
| 0 2 4 | 1.4316 | 65.11 | 4 | 158.4 | 5.8 | 27.7 | 6.7 |
| 5 1 5 | 1.4271 | 65.34 | 4 | 29.4 | 0.2 | 34.1 | 10.0 |
| 2 2 3 | 1.4264 | 65.37 | 4 | 205.0 | 9.6 | 34.8 | 10.5 |
| 2 2 −4 | 1.4246 | 65.47 | 4 | 280.6 | 17.9 | 52.0 | 23.4 |
| 4 2 −1 | 1.4160 | 65.91 | 4 | 192.1 | 8.3 | 20.5 | 3.6 |
| 7 1 2 | 1.4116 | 66.14 | 4 | 78.5 | 1.4 | 26.7 | 6.1 |
| 4 2 0 | 1.4082 | 66.33 | 4 | 198.0 | 8.7 | 25.6 | 5.5 |
| 4 2 −2 | 1.4071 | 66.38 | 4 | 88.9 | 1.7 | 19.9 | 3.4 |
| 1 1 8 | 1.4051 | 66.49 | 4 | 41.6 | 0.4 | 25.7 | 5.6 |
| 3 1 7 | 1.3996 | 66.79 | 4 | 66.8 | 1.0 | 23.8 | 4.8 |
| 8 0 2 | 1.3959 | 66.99 | 2 | 203.7 | 4.5 | 42.2 | 7.4 |
| 4 2 1 | 1.3845 | 67.61 | 4 | 133.6 | 3.8 | 35.5 | 10.4 |
| 4 2 −3 | 1.3826 | 67.72 | 4 | 190.2 | 7.7 | 30.2 | 7.5 |
| 7 1 −6 | 1.3728 | 68.27 | 4 | 19.1 | 0.1 | 18.5 | 2.8 |
| 5 1 −8 | 1.3666 | 68.62 | 4 | 86.3 | 1.5 | 25.8 | 5.4 |
| 2 2 4 | 1.3626 | 68.85 | 4 | 194.2 | 7.7 | 31.2 | 7.8 |
| 2 2 −5 | 1.3605 | 68.97 | 4 | 86.4 | 1.5 | 19.0 | 2.9 |
| 0 2 5 | 1.3594 | 69.03 | 4 | 98.8 | 2.0 | 20.9 | 3.5 |
| 4 2 2 | 1.3474 | 69.74 | 4 | 112.8 | 2.5 | 25.6 | 5.2 |
| 7 1 3 | 1.3466 | 69.78 | 4 | 104.2 | 2.2 | 29.8 | 7.0 |
| 4 2 −4 | 1.3446 | 69.90 | 4 | 80.7 | 1.3 | 13.9 | 1.5 |

### Limits

As a test, six supercells were drawn from the harmonic phonons' own distribution of displacements, with zero-point motion. This is the rms force that the harmonic constants miss in them, as a share of the whole, at the first of 100, 300 and 600 K where it passes 40%. The test's supercell is smaller than the phonons', and has harmonic constants of its own. A large share need not shift an element's mean frequency much.

| T (K) | All atoms of F3 | O | Ga | Ir | Pb |
| --- | --- | --- | --- | --- | --- |
| 600 | 29% | 29% | 32% | 22% | 43% |

Texture, absorption, anomalous scattering and diffuse scattering are left out. Each ordering is periodic, so lines that come only from its order would be weaker, broader or absent in a disordered sample. The neutron pattern is the nuclei's alone, with no magnetic lines. Neutrons are strongly absorbed by natural Ir, and that absorption is left out. For Pb in F3 43% of the rms force isn't harmonic at 600 K, so that element's motion is rough from there. No separate long-range electric term is added to the phonons, so the splitting of longitudinal from transverse optical modes is missing at Γ and rough near it.

## Local structure and the atoms' vibrations of polymorph F3

The phonons here are calculated in the learned interatomic potential that was used for the structure search.

Total scattering and X-ray absorption fine structure see distances between atoms, blurred by vibration. Neighbours tend to move together, so the blur is less than their separate motions would give. For two atoms joined by the unit vector d, the mean square relative displacement is σ² = d·U₁·d + d·U₂·d − 2⟨(d·u₁)(d·u₂)⟩, where U is an atom's own mean square displacement and the last term is summed over all the phonons with their phases.

Polymorph F3's values are those of ordering F3-1 (Cm, 20 atoms) alone. It stands for 100% of the weight at 300 K, which is its own and that of any other orderings that weren't calculated and are assigned to it. It is periodic, so disorder among the sites isn't included.

### Polymorph F3

The phonons are the learned potential's, from a supercell of 3260 atoms and a mesh of 20×10×4 wave vectors. Distances are those of its static structure, with no thermal expansion.

#### Near contacts

Each row is a set of contacts that symmetry makes equal, in the first shell of its two elements. Two elements are listed if their shortest distance is within 1.25 times the larger of their nearest-neighbour distances. A shell ends at the widest gap in their distances that begins within 1.35 times the shortest. σ² is in Å². The last column is the share of the two atoms' separate motion at 300 K that their moving together removes.

| Pair | Length (Å) | In the primitive cell | σ² at 20 K | σ² at 100 K | σ² at 200 K | σ² at 300 K | σ² at 450 K | σ² at 600 K | Correlation |
| --- | --- | --- | --- | --- | --- | --- | --- | --- | --- |
| Ga–O | 1.829 | 1 | 0.0020 | 0.0020 | 0.0021 | 0.0024 | 0.0029 | 0.0035 | 73% |
| Ga–O | 1.843 | 2 | 0.0021 | 0.0021 | 0.0022 | 0.0025 | 0.0030 | 0.0036 | 71% |
| Ga–O | 1.868 | 1 | 0.0023 | 0.0024 | 0.0025 | 0.0028 | 0.0035 | 0.0043 | 72% |
| Ga–O | 1.871 | 1 | 0.0022 | 0.0023 | 0.0025 | 0.0029 | 0.0037 | 0.0045 | 68% |
| Ga–O | 1.968 | 2 | 0.0029 | 0.0030 | 0.0035 | 0.0042 | 0.0056 | 0.0071 | 59% |
| Ga–O | 2.027 | 1 | 0.0035 | 0.0037 | 0.0045 | 0.0056 | 0.0077 | 0.0098 | 45% |
| Ga–O | 2.152 | 2 | 0.0044 | 0.0051 | 0.0071 | 0.0095 | 0.0135 | 0.0177 | 19% |
| Ir–O | 1.971 | 1 | 0.0018 | 0.0019 | 0.0020 | 0.0023 | 0.0029 | 0.0035 | 68% |
| Ir–O | 1.977 | 2 | 0.0024 | 0.0024 | 0.0026 | 0.0030 | 0.0039 | 0.0048 | 70% |
| Ir–O | 1.983 | 1 | 0.0023 | 0.0023 | 0.0025 | 0.0028 | 0.0036 | 0.0045 | 68% |
| Ir–O | 1.996 | 1 | 0.0022 | 0.0023 | 0.0025 | 0.0028 | 0.0036 | 0.0045 | 67% |
| Ir–O | 1.997 | 1 | 0.0019 | 0.0019 | 0.0020 | 0.0023 | 0.0028 | 0.0034 | 67% |
| Ir–O | 2.007 | 2 | 0.0021 | 0.0021 | 0.0023 | 0.0027 | 0.0034 | 0.0042 | 58% |
| Ir–O | 2.014 | 2 | 0.0024 | 0.0024 | 0.0026 | 0.0030 | 0.0039 | 0.0048 | 71% |
| Ir–O | 2.019 | 2 | 0.0022 | 0.0023 | 0.0024 | 0.0028 | 0.0035 | 0.0044 | 62% |
| Ir–O | 2.024 | 2 | 0.0020 | 0.0020 | 0.0022 | 0.0025 | 0.0031 | 0.0038 | 65% |
| Ir–O | 2.025 | 1 | 0.0021 | 0.0022 | 0.0024 | 0.0028 | 0.0035 | 0.0043 | 65% |
| Ir–O | 2.048 | 2 | 0.0022 | 0.0022 | 0.0024 | 0.0027 | 0.0034 | 0.0042 | 60% |
| Ir–O | 2.049 | 1 | 0.0020 | 0.0021 | 0.0022 | 0.0025 | 0.0031 | 0.0039 | 63% |
| Pb–O | 2.207 | 2 | 0.0027 | 0.0028 | 0.0033 | 0.0041 | 0.0054 | 0.0069 | 69% |
| Pb–O | 2.322 | 1 | 0.0033 | 0.0040 | 0.0055 | 0.0073 | 0.0103 | 0.0134 | 56% |
| Pb–O | 2.354 | 2 | 0.0039 | 0.0047 | 0.0066 | 0.0089 | 0.0126 | 0.0164 | 50% |
| Pb–O | 2.371 | 2 | 0.0039 | 0.0048 | 0.0068 | 0.0092 | 0.0132 | 0.0172 | 51% |
| Pb–O | 2.405 | 1 | 0.0037 | 0.0046 | 0.0064 | 0.0087 | 0.0123 | 0.0160 | 40% |
| Pb–O | 2.414 | 1 | 0.0032 | 0.0043 | 0.0063 | 0.0086 | 0.0123 | 0.0160 | 34% |
| Pb–O | 2.478 | 1 | 0.0043 | 0.0056 | 0.0085 | 0.0117 | 0.0169 | 0.0221 | 29% |
| Pb–O | 2.591 | 1 | 0.0040 | 0.0049 | 0.0071 | 0.0097 | 0.0138 | 0.0180 | 35% |
| Pb–O | 2.738 | 2 | 0.0051 | 0.0076 | 0.0123 | 0.0174 | 0.0254 | 0.0335 | 5% |
| Pb–O | 2.795 | 2 | 0.0037 | 0.0054 | 0.0084 | 0.0117 | 0.0169 | 0.0222 | 15% |
| Pb–O | 2.863 | 2 | 0.0038 | 0.0056 | 0.0087 | 0.0122 | 0.0176 | 0.0232 | 15% |

Where a shell is narrow, a measurement sees its thermal σ² and the static variance of its lengths added together. By kind, and split at any gap of over 0.2 Å, these are:

| Pair | Contacts in the primitive cell | Mean length (Å) | Static variance (Å²) | Thermal σ² at 20 K (Å²) | At 300 K | Range of lengths (Å) | Range of σ² at 300 K |
| --- | --- | --- | --- | --- | --- | --- | --- |
| Ga–O | 10 | 1.952 | 0.0139 | 0.0029 | 0.0046 | 1.829 to 2.152 | 0.0024 to 0.0095 |
| Ir–O | 18 | 2.011 | 0.0006 | 0.0022 | 0.0027 | 1.971 to 2.049 | 0.0023 to 0.0030 |
| Pb–O | 17 | 2.522 | 0.0499 | 0.0038 | 0.0102 | 2.207 to 2.863 | 0.0041 to 0.0174 |

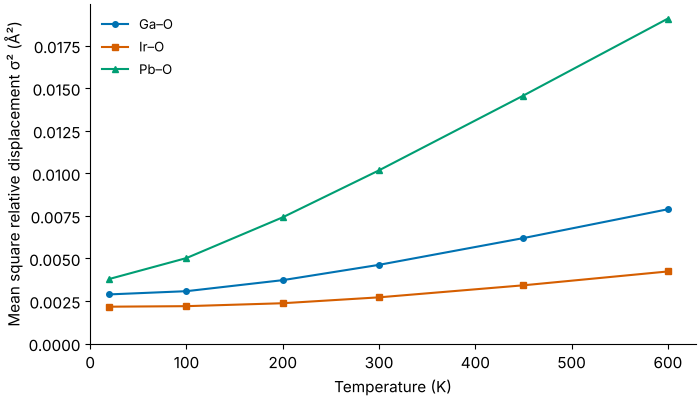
The mean σ² of each kind of near contact in F3. A stiff bond has a small value that rises slowly.

#### Pair distribution

Every pair within 13.5 Å adds a Gaussian of variance σ² at its distance. With ρᵢⱼ(r) the pairs of two elements per Å and per atom, each counted from both of its atoms, ρ the atoms per Å³ and w an element's weight, G(r) = Σ wᵢ·wⱼ·ρᵢⱼ(r)/(⟨w⟩²·r) − 4πr·ρ. Here ρ = 1/12.609. For X-rays w is taken as the atomic number, and for neutrons it is the natural element's scattering length in pymatgen's table. At 300 K, in 1/Å²:

| r (Å) | X-rays | neutrons |
| --- | --- | --- |
| 1.20 | −1.20 | −1.20 |
| 1.30 | −1.30 | −1.30 |
| 1.40 | −1.40 | −1.40 |
| 1.50 | −1.49 | −1.49 |
| 1.60 | −1.59 | −1.59 |
| 1.70 | −1.69 | −1.67 |
| 1.80 | −1.45 | −0.66 |
| 1.90 | −0.86 | 0.69 |
| 2.00 | 1.99 | 6.04 |
| 2.10 | −0.73 | 0.69 |
| 2.20 | −1.54 | −0.99 |
| 2.30 | −1.48 | −0.92 |
| 2.40 | −1.53 | −0.84 |
| 2.50 | −1.93 | −1.13 |
| 2.60 | −2.17 | −1.18 |
| 2.70 | −2.16 | −0.61 |
| 2.80 | −2.09 | 0.34 |
| 2.90 | −2.25 | 0.11 |
| 3.00 | −1.99 | −0.41 |
| 3.10 | 2.95 | 1.58 |
| 3.20 | 4.97 | 2.11 |
| 3.30 | 0.79 | −0.32 |
| 3.40 | 3.82 | 0.56 |
| 3.50 | 7.38 | 1.75 |
| 3.60 | 2.11 | 0.17 |
| 3.70 | −0.59 | 0.45 |
| 3.80 | 0.20 | 0.06 |
| 3.90 | 2.16 | −0.01 |
| 4.00 | 2.42 | 0.45 |
| 4.10 | 0.27 | −0.65 |
| 4.20 | −2.10 | −1.77 |
| 4.30 | −3.23 | −2.17 |
| 4.40 | −2.96 | −1.89 |
| 4.50 | −1.31 | −0.54 |
| 4.60 | 0.12 | 0.29 |
| 4.70 | −0.01 | 0.18 |
| 4.80 | −0.32 | 0.86 |
| 4.90 | 0.32 | 2.01 |
| 5.00 | 0.16 | 0.84 |
| 5.10 | −1.05 | 0.15 |
| 5.20 | −2.59 | −0.04 |
| 5.30 | −3.26 | −0.05 |
| 5.40 | −3.01 | −0.56 |
| 5.50 | −1.24 | −0.78 |
| 5.60 | 1.42 | −0.12 |
| 5.70 | 2.46 | 0.28 |
| 5.80 | −0.59 | −0.74 |
| 5.90 | −0.45 | −0.95 |
| 6.00 | 0.22 | −1.22 |
| 6.10 | 0.17 | −0.73 |
| 6.20 | 0.41 | 0.08 |
| 6.30 | 6.43 | 3.19 |
| 6.40 | 6.02 | 2.96 |
| 6.50 | 1.07 | 0.29 |
| 6.60 | −0.80 | −0.05 |
| 6.70 | −1.26 | −0.11 |
| 6.80 | −1.50 | −0.38 |
| 6.90 | −2.23 | −1.05 |
| 7.00 | −2.04 | −1.33 |
| 7.10 | −0.44 | −0.71 |
| 7.20 | −0.32 | −0.42 |
| 7.30 | −0.40 | −0.24 |
| 7.40 | 0.22 | −0.01 |
| 7.50 | 0.99 | 0.45 |
| 7.60 | 0.66 | 0.59 |
| 7.70 | 1.27 | 1.02 |
| 7.80 | 1.62 | 1.15 |
| 7.90 | −0.29 | 0.52 |
| 8.00 | −0.14 | 0.90 |

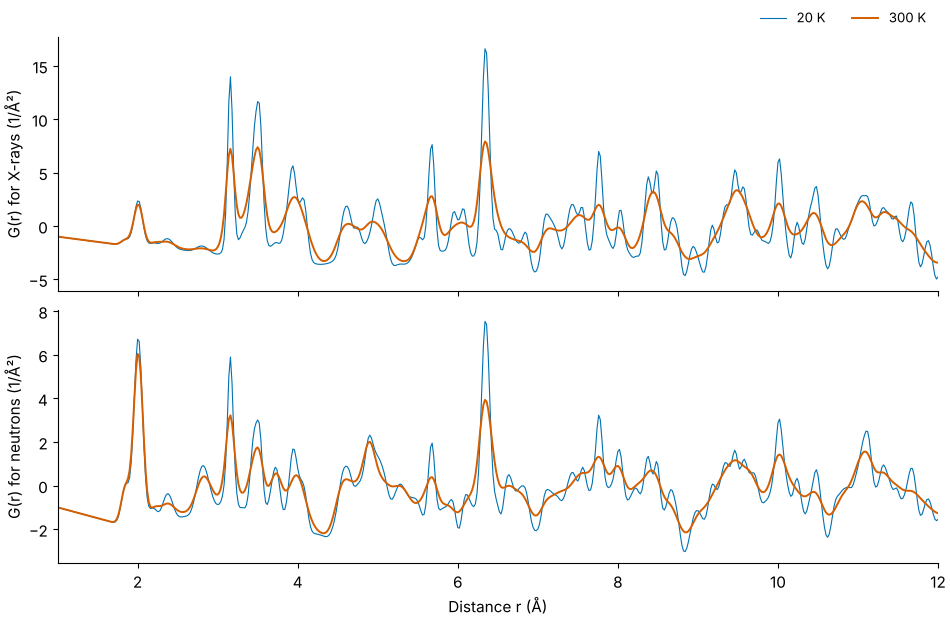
The reduced pair distribution function of F3 at 20 and 300 K, weighted for X-rays and for neutrons. The peaks' widths come from harmonic vibration alone, with no instrument's blur.

#### Kinetic energies and isotopes

An atom's kinetic energy K is half of its share of every mode's energy, and its mean force constant is its mass times its mean square angular frequency. K exceeds the classical 3kT/2 by an amount that, when hot, goes as the force constant over the mass, so among one element's sites the stiffest draws the heavy isotopes most. Modes too soft to count elsewhere are given their classical energy here. For a nominal isotope one unit heavier than the element's mean mass m, whether or not it has one, ln β = (K/kT − 3/2)/(m + 1), to first order in the mass. For the first site below at 300 K that is (51.866/25.852 − 1.5)/(16.00 + 1) = 29.78×10⁻³. Between two phases at equilibrium the difference of their 1000 ln β is the vibrational part of the fractionation, per thousand. In the heaviest elements the nucleus's size matters more.

| Element | Atoms | Nearest neighbour (Å) | K at 20 K (meV) | K at 300 K | K at 600 K | Force constant (N/m) | 1000 ln β at 300 K | At 600 K |
| --- | --- | --- | --- | --- | --- | --- | --- | --- |
| O | 1 | 1.977 | 38.981 | 51.866 | 84.512 | 180 | 29.78 | 7.91 |
| O | 1 | 1.868 | 40.362 | 52.936 | 85.151 | 198 | 32.22 | 8.64 |
| O | 1 | 2.027 | 45.346 | 55.627 | 86.605 | 236 | 38.34 | 10.30 |
| O | 1 | 1.843 | 47.724 | 58.497 | 88.451 | 287 | 44.87 | 12.40 |
| O | 1 | 1.871 | 48.735 | 58.559 | 88.413 | 285 | 45.01 | 12.35 |
| O | 1 | 1.996 | 37.464 | 50.836 | 83.937 | 165 | 27.44 | 7.26 |
| O | 1 | 2.014 | 40.287 | 52.469 | 84.826 | 188 | 31.15 | 8.27 |
| O | 1 | 1.968 | 42.664 | 54.354 | 85.947 | 219 | 35.44 | 9.55 |
| O | 1 | 1.829 | 47.170 | 57.906 | 88.104 | 278 | 43.53 | 12.00 |
| O | 1 | 1.971 | 48.132 | 58.269 | 88.245 | 281 | 44.35 | 12.16 |
| O | 1 | 2.019 | 42.308 | 53.690 | 85.513 | 207 | 33.93 | 9.05 |
| O | 1 | 1.983 | 35.173 | 49.563 | 83.235 | 147 | 24.54 | 6.46 |
| Ga | 1 | 1.829 | 23.421 | 44.613 | 80.649 | 350 | 3.19 | 0.85 |
| Ga | 1 | 1.868 | 20.210 | 42.901 | 79.688 | 239 | 2.25 | 0.58 |
| Ir | 1 | 1.977 | 17.653 | 42.486 | 79.488 | 598 | 0.74 | 0.19 |
| Ir | 1 | 1.971 | 18.851 | 42.839 | 79.681 | 659 | 0.81 | 0.21 |
| Ir | 1 | 1.997 | 18.912 | 42.752 | 79.633 | 644 | 0.80 | 0.21 |
| Pb | 1 | 2.207 | 8.866 | 39.714 | 78.034 | 158 | 0.17 | 0.04 |
| Pb | 1 | 2.371 | 7.892 | 39.432 | 77.886 | 109 | 0.12 | 0.03 |
| Pb | 1 | 2.322 | 7.852 | 39.438 | 77.889 | 110 | 0.12 | 0.03 |

### Limits

As a test, six supercells were drawn from the harmonic phonons' own distribution of displacements, with zero-point motion. This is the rms force that the harmonic constants miss in them, as a share of the whole, at the first of 100, 300 and 600 K where it passes 40%. The test's supercell is smaller than the phonons', and has harmonic constants of its own. A large share need not shift an element's mean frequency much.

| T (K) | All atoms of F3 | O | Ga | Ir | Pb |
| --- | --- | --- | --- | --- | --- |
| 600 | 29% | 29% | 32% | 22% | 43% |

The motion is harmonic, so the peaks are symmetric. These values have no error bar of their own. The potential has no spins, so magnetic order, its heat capacity and its coupling to the lattice are left out. For Pb in F3 43% of the rms force isn't harmonic at 600 K, so that element's motion is rough from there. No separate long-range electric term is added to the phonons, so the splitting of longitudinal from transverse optical modes is missing at Γ and rough near it. Neutrons are strongly absorbed by natural Ir, and that absorption is left out.
